# Simulated properties of YbTi6CoSbAuF36, polymorph F2

The nominal charges in YbTi6CoSbAuF36 are Yb +3, Ti +4, Co +3, Sb +3, Au +3 and F -1. A structure search gave the polymorphs and their orderings their names. “The learned potential” is the interatomic potential of that search. Our DFT code, like VASP, is a plane-wave DFT code. r²SCAN+EpsX is a hybrid whose share of exact exchange is set by the crystal's calculated ε∞. These logs supplement a report on the compound, whose other calculations supply the inputs that aren't derived here.

F2-1, one ordering of polymorph F2, as partly relaxed in r²SCAN+rVV10 with no U, in fractional coordinates:
P1; a 5.338, b 11.095, c 11.564, α 82.7, β 85.9, γ 76.2
Yb 0.443 0.340 0.183
Ti 0.055 0.085 0.314
Ti 0.073 0.922 0.770
Ti 0.800 0.619 0.171
Ti 0.210 0.298 0.520
Ti 0.913 0.640 0.473
Ti 0.935 0.428 0.929
Co 0.566 0.970 0.536
Sb 0.478 0.045 0.963
Au 0.414 0.554 0.712
F 0.878 0.578 0.016
F 0.025 0.217 0.424
F 0.023 0.469 0.451
F 0.945 0.315 0.620
F 0.319 0.990 0.409
F 0.147 0.348 0.051
F 0.360 0.921 0.884
F 0.601 0.165 0.032
F 0.536 0.935 0.098
F 0.133 0.108 0.006
F 0.825 0.950 0.911
F 0.480 0.141 0.818
F 0.410 0.315 0.376
F 0.603 0.603 0.558
F 0.736 0.541 0.815
F 0.804 0.928 0.677
F 0.804 0.204 0.230
F 0.134 0.502 0.209
F 0.182 0.682 0.401
F 0.975 0.303 0.849
F 0.066 0.968 0.226
F 0.132 0.759 0.823
F 0.483 0.693 0.135
F 0.399 0.138 0.572
F 0.040 0.086 0.756
F 0.951 0.744 0.149
F 0.407 0.370 0.594
F 0.729 0.653 0.336
F 0.639 0.400 0.013
F 0.298 0.166 0.232
F 0.227 0.485 0.861
F 0.680 0.465 0.219
F 0.802 0.038 0.420
F 0.755 0.805 0.499
F 0.060 0.604 0.620
F 0.321 0.895 0.650
Yb has 7 F at 2.17–2.26 Å; Ti has 6 F at 1.73–2.09 Å; Co has 6 F at 1.95–2.08 Å; Sb has 6 F at 1.85–1.99 Å; Au has 4 F at 2.06–2.16 Å.
By those neighbours, no two Yb share an anion; the Ti polyhedra share corners with one another and form isolated groups; no two Co share an anion; no two Sb share an anion; no two Au share an anion. All the bonds between cations and anions together form a three-dimensional network.

A calculation below may use another cell or other axes, or relax the structure again.

## Magnetism of YbTi6CoSbAuF36, polymorph F2

These runs look for the magnetic ground state. They fix a Hubbard U, try several fillings of the open shells, and go on to compare spin orders where there are any to compare.

Starting structure, polymorph F2 (state F2-1), from a relaxation in r²SCAN+rVV10 that didn't meet its tolerances
atoms  volume (Å³ an atom)
46     14.331

Our DFT code, linear response in r²SCAN+U, polymorph F2, in a first state, with U in = Au 4.0 eV, Co 4.0 eV, Yb 4.0 eV, cell repeated 2×1×1
Crystal: 92 atoms, lattice volume = 1318.495 Å³
Co (atom 42 and its equivalents): n₀ = 7.1342, χ₀ = -0.0372 eV⁻¹, χ = -0.0316 eV⁻¹, U = 4.755 eV
Yb (atom 44 and its equivalents): n₀ = 12.9776, χ₀ = -0.0093 eV⁻¹, χ = -0.0091 eV⁻¹, U = 2.342 eV
Au (atom 45 and its equivalents): n₀ = 9.1792, χ₀ = -0.0640 eV⁻¹, χ = -0.0592 eV⁻¹, U = 1.266 eV

Mean energy of the shell's filled levels (eV), polymorph F2, and the U at which r²SCAN+U meets HSE06: U in + (HSE06 − at U in) / (at U in + 1 − at U in)
element  measured from                      HSE06  at U in  at U in + 1  U (eV)
Yb       the mean of the filled F p levels  -0.25  -0.601   -1.15        3.36

Our DFT code, linear response in r²SCAN+U, polymorph F2, in the lowest state of the search below, with U in = Au 1.27 eV, Co 4.75 eV, Yb 3.36 eV, cell repeated 2×1×1
Crystal: 92 atoms, lattice volume = 1318.495 Å³
Co (atom 42 and its equivalents): n₀ = 7.1297, χ₀ = -0.0337 eV⁻¹, χ = -0.0292 eV⁻¹, U = 4.567 eV
Yb (atom 44 and its equivalents): n₀ = 12.9791, χ₀ = -0.0105 eV⁻¹, χ = -0.0104 eV⁻¹, U = 1.486 eV
Au (atom 45 and its equivalents): n₀ = 9.1857, χ₀ = -0.0789 eV⁻¹, χ = -0.0704 eV⁻¹, U = 1.539 eV

Mean energy of the shell's filled levels (eV), polymorph F2, and the U at which r²SCAN+U meets HSE06: U in + (HSE06 − at U in) / (at U in + 1 − at U in)
element  measured from                      HSE06   at U in  at U in + 1  U (eV)
Yb       the mean of the filled F p levels  -0.248  -0.246   -0.797       3.36

U by element, polymorph F2. The U used comes from the state before the last search, as the mean over that element's sites, and the last column is how far it moves when recalculated in that search's lowest state
element  U used (eV)  from              change (eV)
Au       1.27         linear response   0.27
Co       4.75         linear response   -0.18
Yb       3.36         matched to HSE06  0.0

Occupation-matrix control in r²SCAN+U, polymorph F2, Co with 7 electrons: 12 of 12 starts converged (the shell has 10 high-spin fillings), and the lowest 10 are listed
start                            above lowest (eV an ion)  gap (eV)  moments (μB)
↑ z2 xz yz x2-y2 xy, ↓ x2-y2 xy  0.0000                    1.87      Co +2.63 Yb -0.99 Au +0.61
↑ z2 xz yz x2-y2 xy, ↓ z2 xz     0.0000                    1.87      Co +2.63 Yb -0.99 Au +0.61
↑ z2 xz yz x2-y2 xy, ↓ z2 xy     0.0002                    1.86      Co +2.63 Yb -0.99 Au -0.61
↑ z2 xz yz x2-y2 xy, ↓ z2 x2-y2  0.0002                    1.86      Co +2.63 Yb +0.99 Au +0.61
↑ z2 xz yz x2-y2 xy, ↓ z2 yz     0.0406                    1.86      Co +2.63 Yb +0.99 Au +0.61
↑ z2 xz yz x2-y2 xy, ↓ yz xy     0.1659                    1.86      Co +2.63 Yb +0.99 Au +0.61
↑ z2 xz yz x2-y2 xy, ↓ xz xy     0.1972                    1.87      Co +2.63 Yb -0.99 Au +0.61
↑ z2 xz yz x2-y2 xy, ↓ xz yz     0.2350                    1.86      Co +2.63 Yb +0.99 Au +0.61
↑ z2 xz yz x2-y2 xy, ↓ xz x2-y2  0.7228                    1.27      Co +2.63 Yb +0.99 Au +0.61
↑ z2 xz yz x2-y2 xy, ↓ yz x2-y2  0.7652                    1.18      Co +2.63 Yb +0.99 Au +0.61

Occupation-matrix control in r²SCAN+U, polymorph F2, Yb with 13 electrons: 11 of 11 starts converged (its two orbital bases give 11 distinct high-spin fillings), and the lowest 10 are listed.

start                                                                                     above lowest (eV an ion)  gap (eV)  moments (μB)
↑ x3 y3 z3 x(y2-z2) y(z2-x2) z(x2-y2) xyz, ↓ x3 z3 x(y2-z2) y(z2-x2) z(x2-y2) xyz         0.0000                    1.86      Co +2.63 Yb +0.99 Au -0.61
↑ x3 y3 z3 x(y2-z2) y(z2-x2) z(x2-y2) xyz, ↓ y3 z3 x(y2-z2) y(z2-x2) z(x2-y2) xyz         0.0001                    1.87      Co +2.63 Yb -0.99 Au +0.61
↑ z3 xz2 yz2 z(x2-y2) xyz x(x2-3y2) y(3x2-y2), ↓ z3 yz2 z(x2-y2) xyz x(x2-3y2) y(3x2-y2)  0.0001                    1.86      Co +2.63 Yb +0.99 Au +0.61
↑ x3 y3 z3 x(y2-z2) y(z2-x2) z(x2-y2) xyz, ↓ x3 y3 z3 y(z2-x2) z(x2-y2) xyz               0.0014                    1.86      Co +2.63 Yb -0.99 Au -0.61
↑ z3 xz2 yz2 z(x2-y2) xyz x(x2-3y2) y(3x2-y2), ↓ z3 xz2 yz2 z(x2-y2) xyz y(3x2-y2)        0.0027                    1.86      Co +2.63 Yb -0.99 Au +0.61
↑ z3 xz2 yz2 z(x2-y2) xyz x(x2-3y2) y(3x2-y2), ↓ z3 xz2 yz2 z(x2-y2) xyz x(x2-3y2)        0.0050                    1.87      Co +2.63 Yb -0.99 Au +0.61
↑ z3 xz2 yz2 z(x2-y2) xyz x(x2-3y2) y(3x2-y2), ↓ z3 xz2 z(x2-y2) xyz x(x2-3y2) y(3x2-y2)  0.0369                    1.87      Co +2.63 Yb +0.99 Au +0.61
↑ x3 y3 z3 x(y2-z2) y(z2-x2) z(x2-y2) xyz, ↓ x3 y3 x(y2-z2) y(z2-x2) z(x2-y2) xyz         0.0435                    1.87      Co +2.63 Yb -0.99 Au +0.61
↑ x3 y3 z3 x(y2-z2) y(z2-x2) z(x2-y2) xyz, ↓ x3 y3 z3 x(y2-z2) z(x2-y2) xyz               0.0691                    1.86      Co +2.63 Yb +0.99 Au +0.61
↑ x3 y3 z3 x(y2-z2) y(z2-x2) z(x2-y2) xyz, ↓ x3 y3 z3 x(y2-z2) y(z2-x2) xyz               0.4701                    0.00      Co +2.63 Yb -0.99 Au +0.00

Occupation-matrix control in r²SCAN+U, polymorph F2, Au with 9 electrons: 5 of 5 starts converged (the shell has 5 high-spin fillings), and the lowest 5 are listed
start                                  above lowest (eV an ion)  gap (eV)  moments (μB)
↑ z2 xz yz x2-y2 xy, ↓ z2 yz x2-y2 xy  0.0000                    1.86      Co +2.63 Yb -0.99 Au +0.61
↑ z2 xz yz x2-y2 xy, ↓ z2 xz x2-y2 xy  0.0046                    1.86      Co +2.63 Yb +0.99 Au +0.61
↑ z2 xz yz x2-y2 xy, ↓ z2 xz yz xy     0.0047                    1.86      Co +2.63 Yb +0.99 Au +0.61
↑ z2 xz yz x2-y2 xy, ↓ xz yz x2-y2 xy  0.0223                    1.86      Co +2.63 Yb +0.99 Au -0.61
↑ z2 xz yz x2-y2 xy, ↓ z2 xz yz x2-y2  0.0339                    1.86      Co +2.63 Yb -0.99 Au +0.61

U-ramping in r²SCAN+U, polymorph F2
share of U  E (eV)        gap (eV)
0           -82822.22272  0.09
0.1         -82822.09864  0.104
0.2         -82821.98698  0.125
0.4         -82821.79761  0.442
0.6         -82821.62463  1.146
0.8         -82821.46026  1.709
1           -82821.30648  1.859

The routes to the ground state at that U, polymorph F2. Each is named for its start, which the run is free to leave. The fillings tried have the nominal charge's count of electrons, or one within an electron of it. Where none of them beat the state that the search began with, an element's lowest filling is that state's
route                          E (eV)        gap (eV)  moments (μB)
lowest of all                  -82821.30798  1.866     Co +2.63 Yb -0.99 Au +0.61
each element's lowest filling  -82821.3078   1.86      Co +2.63 Yb +0.99 Au +0.61
Our code's search              -82821.30768  1.859     Co +2.63 Yb -0.99 Au -0.61
U-ramping                      -82821.30648  1.859     Co +2.63 Yb +0.99 Au +0.61

Unlike fillings after relaxation of the cell and atoms in r²SCAN+U+D4, polymorph F2. The spin orders are calculated on filling 1
state      atoms  volume (Å³ an atom)  space group  E (eV)        gap (eV)  moments (μB)
filling 1  46     14.822               P1           -82823.3644   1.931     Co +2.67 Yb +0.99 Au +0.61
filling 2  46     14.824               P1           -82823.36439  1.931     Co +2.67 Yb +0.99 Au +0.61
filling 3  46     14.829               P1           -82823.33293  1.933     Co +2.66 Yb +0.99 Au +0.61

The same in HSE06+D4, polymorph F2
state      E (eV)        gap (eV)  moments (μB)
filling 1  -82692.45735  2.546     Co +2.66 Yb +0.99 Au +0.63
filling 3  -82692.4323   2.529     Co +2.66 Yb +0.99 Au +0.63

The primitive cell to which the supercells and wavevectors below refer, and its spins, polymorph F2
a =   5.3865   0.0596   0.0149  (Å; length 5.387)
b =   2.7852  11.0120  -0.1613  (Å; length 11.360)
c =   0.8767   1.1588  11.5118  (Å; length 11.603)
element  fractional position   moment (μB)
Co       0.5770 0.9748 0.5302  +2.67
Yb       0.4394 0.3394 0.1852  +0.99
Au       0.4051 0.5571 0.7154  +0.61

Collinear spin orders in r²SCAN+U, polymorph F2, with the occupation matrices held (which in tests changed such energies by up to about a third): the lowest 14 of 32, each against parallel spins in its own supercell (rows of the matrix on the primitive cell)
supercell    spins   above parallel (meV a primitive cell)  gap (eV)
200/010/001  uuuddd  -1.334                                 2.08
101/011/002  ududud  -1.326                                 2.08
101/010/002  uudddu  -1.301                                 2.08
101/010/002  ududud  -1.298                                 2.08
101/011/002  uuudud  -1.281                                 2.08
101/010/002  uududu  -1.278                                 2.08
101/010/002  uuuddd  -1.270                                 2.08
101/010/002  uduudd  -1.266                                 2.08
200/010/001  uddduu  -1.264                                 2.08
101/011/002  uudddu  -1.260                                 2.08
101/011/002  uudduu  -1.248                                 2.08
200/010/001  uudddu  -1.239                                 2.08
200/010/001  ududud  -1.234                                 2.08
101/011/002  uddduu  -1.234                                 2.08

The order that is called the lowest from here on, polymorph F2
ududud in 101/011/002
It lies 0.008 meV a primitive cell above uuuddd in 200/010/001, and is taken because a near-tie goes to the earlier supercell in a fixed list, and to parallel spins.

Heisenberg fit, E = −Σ J s·s′ over pairs of unit spins within 8.45 Å, polymorph F2: 32 orders, rms energy 0.923 meV, rms miss of an order that is left out 0.004 meV
pair   distance (Å)  pairs a cell  J (meV)         error (meV)
Au–Au  5.39–5.39     1             -0.590          0.001
Au–Co  5.28–5.28     1             0.006           0.001
Au–Co  5.97–5.97     1             -0.010          0.001
Au–Co  6.98–6.98     1             0.000           0.001
Au–Co  8.22–8.22     1             0.000           0.001
Au–Yb  5.75–5.75     1             -0.006          0.001
Au–Yb  6.83–6.83     1             -0.001          0.000
Au–Yb  7.87–7.87     1             -0.019          0.006
Au–Yb  7.89–7.89     1             not determined
Au–Yb  8.10–8.10     1             -0.001          0.000
Co–Co  5.39–5.39     1             -0.010          0.001
Co–Yb  5.41–5.41     1             -0.001          0.000
Co–Yb  7.63–7.64     2             -0.009          0.000
Yb–Yb  5.39–5.39     1             0.000           0.001

The lowest order after its own relaxation in r²SCAN+U+D4, polymorph F2. A supercell has its own k-mesh, so this energy doesn't compare with the primitive cell's
state         atoms  volume (Å³ an atom)  space group  E (eV)         gap (eV)  moments (μB)
lowest order  92     14.822               P1           -165646.73106  2.077     Co +2.67,-2.67 Yb -0.99,+0.99 Au +0.61,-0.61



Our DFT code, the run with spin–orbit coupling, polymorph F2. Fully relativistic potentials give this energy a zero of its own.
r²SCAN+U gives a shell that isn't half full too little orbital moment, in an f shell by several times, so its orbital and total moments here are unreliable
Magnetization: |M| = 0.0000 μB,  M = (-0.0000, -0.0000, +0.0000) μB
E sigma→0 (E₀):  -165508.555096 eV
--- Hubbard shell moments (per corrected site; Tr N in electrons; μ in μ_B) ---
  shell 0 (Co): Tr N=7.1192  μ_S=(+2.8420, -0.0001, +0.0000)  μ_L=(+0.0973, -0.0021, -0.0013)  μ=(+2.9393, -0.0022, -0.0013)
  shell 1 (Yb): Tr N=12.9798  μ_S=(-0.8923, +0.0000, +0.0007)  μ_L=(-0.5978, +0.0014, +0.0079)  μ=(-1.4901, +0.0015, +0.0086)
  shell 2 (Au): Tr N=9.1695  μ_S=(+0.6488, -0.0017, +0.0014)  μ_L=(+0.1785, -0.0158, +0.0118)  μ=(+0.8273, -0.0175, +0.0131)
  shell 3 (Co): Tr N=7.1192  μ_S=(-2.8420, +0.0001, -0.0000)  μ_L=(-0.0973, +0.0021, +0.0013)  μ=(-2.9393, +0.0022, +0.0013)
  shell 4 (Yb): Tr N=12.9798  μ_S=(+0.8923, -0.0000, -0.0007)  μ_L=(+0.5978, -0.0014, -0.0079)  μ=(+1.4901, -0.0015, -0.0086)
  (the other shells' lines are left out)

Our DFT code, high-frequency dielectric tensor by linear response in HSE06, polymorph F2, and the hybrid's share of exact exchange
  2.279    0.005    0.001
  0.005    2.209   -0.005
  0.001   -0.005    2.254
3 / trace = 3 / 6.743 = 0.445
Our DFT code warned that the k-mesh looks too coarse for this response.

On the structure relaxed in r2SCAN+EpsX+D4, polymorph F2 (92 atoms, P1, 14.613 Å³ an atom). The gaps are between the points of a coarse k-mesh, and so are upper limits
method and order                E (eV)         gap (eV)  net moment (μB)  moments (μB)
r2SCAN+EpsX+D4, lowest order    -165540.86651  6.882     0.0              Co +2.70,-2.70 Yb -1.00,+1.00 Au +0.69,-0.69
r2SCAN+EpsX+D4, parallel spins  -165540.86627  6.715     10.0             Co +2.70,+2.70 Yb +1.00,+1.00 Au +0.69,+0.69
HSE06+D4, lowest order          -165384.56459  2.694     0.0              Co +2.64,-2.64 Yb -0.99,+0.99 Au +0.63,-0.63

The lowest order's own cell after that relaxation, and its moments over 0.3 μB, polymorph F2
a =  10.7348   0.1580   0.0343  (Å; length 10.736)
b =   2.5517 -10.8749   0.2302  (Å; length 11.173)
c =   4.4841  -1.0196 -11.4401  (Å; length 12.330)
element  fractional position   moment (μB)
Co       0.0438 0.0231 0.4712  +2.70
Yb       0.4813 0.6630 0.8157  -1.00
Au       0.8380 0.4432 0.2834  +0.69
Co       0.5438 0.0231 0.4712  -2.70
Yb       0.9812 0.6630 0.8157  +1.00
Au       0.3380 0.4432 0.2834  -0.69

### Limits

An order is the lowest only among the collinear ones that were tried, and on the one state of the open shells that they started from. Any temperature is for classical spins with fitted couplings. For an open f shell that isn't half filled, those leave out the shell's large anisotropy, and the temperature is no prediction.

## Charges and bonding of YbTi6CoSbAuF36 in polymorph F2

Values are for ordering F2-1 (P1) alone. It stands for 100% of this polymorph's weight at 300 K, which includes any orderings that have no DFT of their own.

Bader's analysis divides space at the surfaces across which the electron density has no gradient, so that each nucleus has a basin. The basins were found in the density of all electrons, rebuilt from the projector-augmented waves, with the weights of Yu and Trinkle in critic2. The smooth valence density was then added up in them, since a grid can't resolve the cusps at the nuclei.

The cell has 46 atoms, and these vectors in Å, which fix the axes x, y and z and all fractional coordinates: a₁ = (5.3380, 0.0000, 0.0000); a₂ = (2.6409, 10.7759, 0.0000); a₃ = (0.8226, 1.3040, 11.4609). The density is that of r²SCAN+rVV10 in VASP at 600 eV, on a 3×2×2 mesh of k-points, and is tabulated on a grid of 90×192×200 points. A Hubbard U − J of 3.7 eV on the d shell of Co and 5 eV on the f shell of Yb is added, as calculated in VASP for this composition (for Co chosen within the range tried to match half of HSE06's gap; for Yb chosen within the range tried to match HSE06's moment), and the structure is kept as it was relaxed, without a U and with the relaxation's own spins. The spins are in the lowest collinear order that was found for a cell of 46 atoms, with opposed sublattices.

```
       N       E                     dE             d eps       ncg     rms          rms(c)
DAV:   1    -0.462845025151E+03   -0.46285E+03   -0.42247E-03 13620   0.397E-01    0.145E-01
DAV:   2    -0.462845080979E+03   -0.55829E-04   -0.49338E-04  9170   0.121E-01    0.142E-01
DAV:   3    -0.462845094588E+03   -0.13609E-04   -0.11377E-04  7030   0.847E-02    0.140E-01
DAV:   4    -0.462845100406E+03   -0.58179E-05   -0.48186E-05  6230   0.136E-01    0.610E-02
DAV:   5    -0.462845106441E+03   -0.60347E-05   -0.27521E-05  5810   0.101E-01
   1 F= -.46284511E+03 E0= -.46284511E+03  d E =-.152736E-97  mag=     3.0000
```

This is critic2's table, with the atoms in order of atomic number. Volumes are in bohr³, each of 0.14818 Å³. The last column has the valence electrons in each basin, and the columns cp, ncp and mult, which label the sites, aren't used. Nor are Pop and Lap, the sums of the whole density and its Laplacian, which the cusps spoil.

```
* Integrated atomic properties
# Integrable properties 1 to 4
# Id   cp   ncp   Name  Z   mult     Volume            Pop             Lap          electrons
  1    1    1      F    9   --   1.06004057E+02  9.83429408E+00 -4.59112270E-01  7.69952883E+00
  2    2    2      F    9   --   1.01569077E+02  9.73865076E+00  7.40021672E-03  7.72775811E+00
  3    3    3      F    9   --   9.31710881E+01  9.76034313E+00 -3.11869333E-01  7.69331521E+00
  4    4    4      F    9   --   1.12132451E+02  9.58022601E+00  2.21876729E-02  7.57170257E+00
  5    5    5      F    9   --   1.13340430E+02  9.71323196E+00  1.80317965E-01  7.69693130E+00
  6    6    6      F    9   --   8.92355262E+01  9.73064751E+00  3.43929227E-01  7.69935277E+00
  7    7    7      F    9   --   1.11615541E+02  9.71533525E+00 -2.33148850E-02  7.72667777E+00
  8    8    8      F    9   --   9.97470796E+01  9.72997556E+00  3.70652969E-02  7.70935125E+00
  9    9    9      F    9   --   1.16749006E+02  9.61876701E+00  1.64220793E-01  7.64990525E+00
  10   10   10     F    9   --   9.95229400E+01  9.68405490E+00  2.68336654E-01  7.67534039E+00
  11   11   11     F    9   --   9.97798015E+01  9.69257350E+00 -3.91196658E-01  7.71658725E+00
  12   12   12     F    9   --   1.15546985E+02  9.67512336E+00  1.97988195E-01  7.65899613E+00
  13   13   13     F    9   --   1.01510684E+02  9.72218548E+00  1.67678634E-01  7.72625262E+00
  14   14   14     F    9   --   9.88965151E+01  9.60965246E+00 -1.30264047E-01  7.64381318E+00
  15   15   15     F    9   --   1.09616904E+02  9.68069472E+00 -1.73736465E-01  7.63348134E+00
  16   16   16     F    9   --   1.09606121E+02  9.64257961E+00  7.24844804E-02  7.67872859E+00
  17   17   17     F    9   --   9.32238953E+01  9.70276466E+00 -5.78524451E-02  7.70563403E+00
  18   18   18     F    9   --   9.90164038E+01  9.75114596E+00  8.45972832E-01  7.74413031E+00
  19   19   19     F    9   --   1.26725730E+02  9.56805084E+00 -1.14619628E-01  7.55832735E+00
  20   20   20     F    9   --   1.07007092E+02  9.55959523E+00  9.55222141E-02  7.54014937E+00
  21   21   21     F    9   --   1.26365816E+02  9.61156537E+00  1.95437144E-01  7.54572239E+00
  22   22   22     F    9   --   1.30984439E+02  9.60531454E+00 -2.62186870E-02  7.63254199E+00
  23   23   23     F    9   --   1.27709430E+02  9.56224096E+00 -9.84908407E-01  7.56347813E+00
  24   24   24     F    9   --   9.94590773E+01  9.66124173E+00 -5.70310750E-02  7.68860775E+00
  25   25   25     F    9   --   1.02258725E+02  9.54610829E+00  1.65307724E-01  7.58675614E+00
  26   26   26     F    9   --   1.20799714E+02  9.54289201E+00 -5.96897447E-01  7.55549227E+00
  27   27   27     F    9   --   1.12773711E+02  9.62563598E+00 -8.20379375E-02  7.62047245E+00
  28   28   28     F    9   --   1.03198102E+02  9.65862039E+00  4.29649490E-01  7.68224938E+00
  29   29   29     F    9   --   9.75057998E+01  9.65673490E+00  1.37712769E-01  7.69817988E+00
  30   30   30     F    9   --   9.33392921E+01  9.70950489E+00  3.31358862E-01  7.71115869E+00
  31   31   31     F    9   --   9.98250215E+01  9.61534881E+00 -1.77117514E-02  7.63741064E+00
  32   32   32     F    9   --   1.02594696E+02  9.74531486E+00 -1.92250850E+00  7.74759174E+00
  33   33   33     F    9   --   1.04950946E+02  9.71096168E+00  5.17999720E-02  7.70153199E+00
  34   34   34     F    9   --   1.06867794E+02  9.67351025E+00  4.81994962E-02  7.68836572E+00
  35   35   35     F    9   --   9.86794783E+01  9.65667109E+00 -4.18833453E-02  7.64223159E+00
  36   36   36     F    9   --   1.10170905E+02  9.79724668E+00  6.49230647E-02  7.68709610E+00
  37   37   37     Ti   22  --   4.51556267E+01  1.95168254E+01 -1.23845686E-02  9.46803716E+00
  38   38   38     Ti   22  --   4.60710588E+01  1.94180929E+01 -1.23361914E-01  9.48843671E+00
  39   39   39     Ti   22  --   4.55120371E+01  2.14011717E+01  1.25630422E+00  9.48806193E+00
  40   40   40     Ti   22  --   4.55680737E+01  2.05853236E+01 -3.37576722E-02  9.48058376E+00
  41   41   41     Ti   22  --   4.47426906E+01  1.99289069E+01  2.41760901E-01  9.46944959E+00
  42   42   42     Ti   22  --   4.49918570E+01  2.12079347E+01 -4.42538084E-01  9.47783917E+00
  43   43   43     Co   27  --   5.91754857E+01  2.71252118E+01 -2.92539112E-01  1.53744310E+01
  44   44   44     Sb   51  --   5.74398108E+01  4.60323243E+01  9.08655589E-02  1.16526097E+01
  45   45   45     Yb   70  --   8.03413964E+01  6.64528869E+01  8.62717287E-01  2.15844107E+01
  46   46   46     Au   79  --   1.38319478E+02  7.24736214E+01  1.66035603E-02  1.76712872E+01
------------------------------------------------------------------------------------------------
  Sum                            4.44881779E+03  6.82231104E+02  1.38489567E-12  3.98999997E+02
```

critic2 took 6.9 s, reading the grids included, with 16 threads (AMD EPYC).

The basins hold 399.000 of the cell's 399 valence electrons, and fill 659.25 of its 659.25 Å³. An atom's charge is the valence count that the calculation gives it, less the electrons N in its basin. Its radius is that of a sphere of the basin's volume.

The moments are sums of VASP's spin density in soft-edged spheres round the atoms, as large as can be without overlapping (radii Co 0.88 Å, Yb 0.99 Å, Au 0.94 Å). They miss the spin between the spheres, so they can lie below VASP's projected moments.

| Site | Atoms | Fractional position | Valence | N | Charge (e) | Volume (Å³) | Radius (Å) | Moment in a sphere (μB) |
| --- | --- | --- | --- | --- | --- | --- | --- | --- |
| Yb | 1 | 0.443 0.340 0.183 | 24 | 21.584 | +2.416 | 11.91 | 1.42 | -0.99 |
| Ti1 | 1 | 0.055 0.085 0.314 | 12 | 9.468 | +2.532 | 6.69 | 1.17 | +0.01 |
| Ti2 | 1 | 0.073 0.922 0.770 | 12 | 9.488 | +2.512 | 6.83 | 1.18 | +0.01 |
| Ti3 | 1 | 0.800 0.619 0.171 | 12 | 9.488 | +2.512 | 6.74 | 1.17 | 0.00 |
| Ti4 | 1 | 0.210 0.298 0.520 | 12 | 9.481 | +2.519 | 6.75 | 1.17 | 0.00 |
| Ti5 | 1 | 0.913 0.640 0.473 | 12 | 9.469 | +2.531 | 6.63 | 1.17 | +0.01 |
| Ti6 | 1 | 0.935 0.428 0.929 | 12 | 9.478 | +2.522 | 6.67 | 1.17 | +0.01 |
| Co | 1 | 0.566 0.970 0.536 | 17 | 15.374 | +1.626 | 8.77 | 1.28 | +2.65 |
| Sb | 1 | 0.478 0.045 0.963 | 15 | 11.653 | +3.347 | 8.51 | 1.27 | 0.00 |
| Au | 1 | 0.414 0.554 0.712 | 19 | 17.671 | +1.329 | 20.50 | 1.70 | +0.60 |
| F1 | 1 | 0.878 0.578 0.016 | 7 | 7.699 | -0.699 | 15.71 | 1.55 | 0.00 |
| F2 | 1 | 0.025 0.217 0.424 | 7 | 7.728 | -0.728 | 15.05 | 1.53 | 0.00 |
| F3 | 1 | 0.023 0.469 0.451 | 7 | 7.693 | -0.693 | 13.81 | 1.49 | 0.00 |
| F4 | 1 | 0.945 0.315 0.620 | 7 | 7.572 | -0.572 | 16.62 | 1.58 | 0.00 |
| F5 | 1 | 0.319 0.990 0.409 | 7 | 7.697 | -0.697 | 16.80 | 1.59 | +0.02 |
| F6 | 1 | 0.147 0.348 0.051 | 7 | 7.699 | -0.699 | 13.22 | 1.47 | 0.00 |
| F7 | 1 | 0.360 0.921 0.884 | 7 | 7.727 | -0.727 | 16.54 | 1.58 | 0.00 |
| F8 | 1 | 0.601 0.165 0.032 | 7 | 7.709 | -0.709 | 14.78 | 1.52 | 0.00 |
| F9 | 1 | 0.536 0.935 0.098 | 7 | 7.650 | -0.650 | 17.30 | 1.60 | 0.00 |
| F10 | 1 | 0.133 0.108 0.006 | 7 | 7.675 | -0.675 | 14.75 | 1.52 | 0.00 |
| F11 | 1 | 0.825 0.950 0.911 | 7 | 7.717 | -0.717 | 14.79 | 1.52 | 0.00 |
| F12 | 1 | 0.480 0.141 0.818 | 7 | 7.659 | -0.659 | 17.12 | 1.60 | 0.00 |
| F13 | 1 | 0.410 0.315 0.376 | 7 | 7.726 | -0.726 | 15.04 | 1.53 | 0.00 |
| F14 | 1 | 0.603 0.603 0.558 | 7 | 7.644 | -0.644 | 14.66 | 1.52 | +0.07 |
| F15 | 1 | 0.737 0.541 0.815 | 7 | 7.633 | -0.633 | 16.24 | 1.57 | +0.07 |
| F16 | 1 | 0.804 0.928 0.677 | 7 | 7.679 | -0.679 | 16.24 | 1.57 | +0.01 |
| F17 | 1 | 0.804 0.204 0.230 | 7 | 7.706 | -0.706 | 13.81 | 1.49 | 0.00 |
| F18 | 1 | 0.134 0.502 0.209 | 7 | 7.744 | -0.744 | 14.67 | 1.52 | 0.00 |
| F19 | 1 | 0.182 0.682 0.401 | 7 | 7.558 | -0.558 | 18.78 | 1.65 | 0.00 |
| F20 | 1 | 0.975 0.303 0.849 | 7 | 7.540 | -0.540 | 15.86 | 1.56 | 0.00 |
| F21 | 1 | 0.066 0.968 0.226 | 7 | 7.546 | -0.546 | 18.73 | 1.65 | 0.00 |
| F22 | 1 | 0.132 0.759 0.823 | 7 | 7.633 | -0.633 | 19.41 | 1.67 | 0.00 |
| F23 | 1 | 0.483 0.693 0.135 | 7 | 7.564 | -0.564 | 18.92 | 1.65 | 0.00 |
| F24 | 1 | 0.399 0.138 0.572 | 7 | 7.689 | -0.689 | 14.74 | 1.52 | +0.02 |
| F25 | 1 | 0.040 0.086 0.756 | 7 | 7.587 | -0.587 | 15.15 | 1.54 | 0.00 |
| F26 | 1 | 0.951 0.744 0.149 | 7 | 7.556 | -0.556 | 17.90 | 1.62 | 0.00 |
| F27 | 1 | 0.407 0.370 0.594 | 7 | 7.620 | -0.620 | 16.71 | 1.59 | 0.00 |
| F28 | 1 | 0.729 0.653 0.336 | 7 | 7.682 | -0.682 | 15.29 | 1.54 | 0.00 |
| F29 | 1 | 0.639 0.400 0.013 | 7 | 7.698 | -0.698 | 14.45 | 1.51 | 0.00 |
| F30 | 1 | 0.298 0.166 0.232 | 7 | 7.711 | -0.711 | 13.83 | 1.49 | 0.00 |
| F31 | 1 | 0.227 0.485 0.861 | 7 | 7.637 | -0.637 | 14.79 | 1.52 | +0.06 |
| F32 | 1 | 0.680 0.465 0.219 | 7 | 7.748 | -0.748 | 15.20 | 1.54 | 0.00 |
| F33 | 1 | 0.802 0.038 0.420 | 7 | 7.702 | -0.702 | 15.55 | 1.55 | +0.02 |
| F34 | 1 | 0.755 0.805 0.499 | 7 | 7.688 | -0.688 | 15.84 | 1.56 | +0.02 |
| F35 | 1 | 0.060 0.604 0.620 | 7 | 7.642 | -0.642 | 14.62 | 1.52 | +0.06 |
| F36 | 1 | 0.321 0.895 0.650 | 7 | 7.687 | -0.687 | 16.33 | 1.57 | +0.02 |

For an error bar the charges were found again in r²SCAN+U with lighter settings: 500 eV, a 2×1×1 mesh, a grid of 80×160×160 points and no rVV10.

```
* Integrated atomic properties
# Integrable properties 1 to 4
# Id   cp   ncp   Name  Z   mult     Volume            Pop             Lap          electrons
  1    1    1      F    9   --   1.05012547E+02  9.61168076E+00 -1.40199973E-01  7.69762377E+00
  2    2    2      F    9   --   1.01641038E+02  9.81899345E+00  3.23837147E-02  7.72828465E+00
  3    3    3      F    9   --   9.30744622E+01  9.85889931E+00 -4.40286070E-02  7.69324612E+00
  4    4    4      F    9   --   1.12018560E+02  9.52366490E+00  1.01615272E-02  7.56936611E+00
  5    5    5      F    9   --   1.13432837E+02  9.60943458E+00 -8.46876550E-02  7.69706545E+00
  6    6    6      F    9   --   8.92955869E+01  9.68957073E+00 -3.89340161E-02  7.69858655E+00
  7    7    7      F    9   --   1.11177642E+02  9.67036020E+00 -3.80295403E-01  7.72773816E+00
  8    8    8      F    9   --   9.98007744E+01  9.71891567E+00 -1.88467899E-01  7.70932914E+00
  9    9    9      F    9   --   1.16378317E+02  9.60792494E+00 -2.95459838E-01  7.64783281E+00
  10   10   10     F    9   --   9.95022171E+01  9.70958633E+00 -3.09896717E-01  7.67662164E+00
  11   11   11     F    9   --   1.00145855E+02  9.91129457E+00  2.43411755E-01  7.71944894E+00
  12   12   12     F    9   --   1.14860223E+02  9.62497215E+00  3.25982763E-01  7.65730857E+00
  13   13   13     F    9   --   1.01317987E+02  9.72661049E+00 -1.24893512E-02  7.72564022E+00
  14   14   14     F    9   --   9.91279681E+01  9.58763935E+00  6.08686912E-02  7.64594989E+00
  15   15   15     F    9   --   1.08826884E+02  9.59065344E+00  4.40109580E-01  7.63392922E+00
  16   16   16     F    9   --   1.09481900E+02  9.61368814E+00  3.32072360E-02  7.67875731E+00
  17   17   17     F    9   --   9.32830845E+01  9.65971662E+00 -1.07832658E-02  7.70576031E+00
  18   18   18     F    9   --   9.94971917E+01  9.66819164E+00  1.92352842E-02  7.74590663E+00
  19   19   19     F    9   --   1.27089544E+02  9.55362403E+00 -1.56031010E-01  7.55680864E+00
  20   20   20     F    9   --   1.06521634E+02  9.51787998E+00 -1.45217833E-01  7.53690784E+00
  21   21   21     F    9   --   1.26226922E+02  9.59249700E+00 -9.49773377E-02  7.54275190E+00
  22   22   22     F    9   --   1.30299472E+02  9.55869485E+00 -8.47634558E-02  7.63046075E+00
  23   23   23     F    9   --   1.28151995E+02  9.50927793E+00 -2.94660686E-01  7.56236144E+00
  24   24   24     F    9   --   9.91803022E+01  9.67292783E+00 -2.11711121E-02  7.68789573E+00
  25   25   25     F    9   --   1.02213300E+02  9.67089128E+00  1.86331356E-01  7.58499889E+00
  26   26   26     F    9   --   1.20759043E+02  9.77947063E+00  2.11467542E-01  7.55366615E+00
  27   27   27     F    9   --   1.12874462E+02  9.64446503E+00  2.45271046E-01  7.61842461E+00
  28   28   28     F    9   --   1.02558094E+02  9.63289330E+00  3.21023439E-02  7.68006841E+00
  29   29   29     F    9   --   9.71966912E+01  9.89637712E+00  4.07012326E-01  7.69807070E+00
  30   30   30     F    9   --   9.31531749E+01  9.70440546E+00  1.54038324E-01  7.71130207E+00
  31   31   31     F    9   --   1.00138119E+02  9.62143481E+00  2.01560420E-02  7.63861312E+00
  32   32   32     F    9   --   1.02437678E+02  9.70819917E+00  6.07297245E-02  7.74765646E+00
  33   33   33     F    9   --   1.05309465E+02  9.76443480E+00 -6.21047342E-02  7.70198575E+00
  34   34   34     F    9   --   1.06768225E+02  9.65059158E+00 -2.54939432E-02  7.68749657E+00
  35   35   35     F    9   --   9.86428502E+01  9.63444670E+00 -3.53226221E-01  7.64234828E+00
  36   36   36     F    9   --   1.09988774E+02  9.74962097E+00 -2.87798935E-01  7.68635173E+00
  37   37   37     Ti   22  --   4.52055919E+01  1.87943476E+01 -1.23836976E-01  9.47169610E+00
  38   38   38     Ti   22  --   4.62403404E+01  1.90242778E+01 -1.07013427E-01  9.49305400E+00
  39   39   39     Ti   22  --   4.56688446E+01  1.94796171E+01  2.17541898E-01  9.49263351E+00
  40   40   40     Ti   22  --   4.57177549E+01  1.95626551E+01  7.63270325E-02  9.48524788E+00
  41   41   41     Ti   22  --   4.47940145E+01  1.89646053E+01  6.54835029E-02  9.47280493E+00
  42   42   42     Ti   22  --   4.50520832E+01  1.88323998E+01 -1.28057532E-01  9.48153515E+00
  43   43   43     Co   27  --   5.90723115E+01  2.49320833E+01  1.88556944E-01  1.53731178E+01
  44   44   44     Sb   51  --   5.75225358E+01  4.69719025E+01  4.55629742E-01  1.16515450E+01
  45   45   45     Yb   70  --   8.04864437E+01  6.21385384E+01  1.99726072E-02  2.15825101E+01
  46   46   46     Au   79  --   1.38203777E+02  7.93767213E+01 -7.85700883E-02  1.76680676E+01
  47    --   --    ??   --  --   7.29088616E-01  3.98737407E-04 -2.48217473E-02  3.98722837E-04
  48    --   --    ??   --  --   2.46884313E-01  1.08907070E-04  3.81008651E-03  1.08910544E-04
  49    --   --    ??   --  --   1.58653656E+00  4.59799802E-04 -2.45871072E-02  4.59879149E-04
  50    --   --    ??   --  --   5.77457284E-01  1.65860464E-04  1.10430310E-02  1.65887908E-04
  51    --   --    ??   --  --   3.29308663E-01  9.12524381E-05 -3.25922843E-03  9.12735922E-05
------------------------------------------------------------------------------------------------
  Sum                            4.44881779E+03  6.76142302E+02  7.08959931E-12  3.99000001E+02
```

critic2 took 8.0 s, reading the grids included, with 16 threads (AMD EPYC).

Then they were found with those settings in the hybrid HSE06, with no U.

```
       N       E                     dE             d eps       ncg     rms          rms(c)
DAV:   1    -0.354255418040E+03   -0.35426E+03   -0.48647E+00  3296   0.350E+01    0.119E+01
DAV:   2    -0.354280122951E+03   -0.24705E-01   -0.16022E+00  3560   0.105E+01    0.158E+01
DAV:   3    -0.354252291199E+03    0.27832E-01   -0.49898E-01  3440   0.598E+00    0.139E+01
DAV:   4    -0.354251461222E+03    0.82998E-03   -0.10267E-01  3008   0.572E+00    0.102E+01
DAV:   5    -0.354257022840E+03   -0.55616E-02   -0.10500E-01  3320   0.181E+00    0.910E+00
DAV:   6    -0.354256132680E+03    0.89016E-03   -0.15606E-02  2384   0.138E+00    0.657E+00
DAV:   7    -0.354255831243E+03    0.30144E-03   -0.99118E-03  2136   0.142E+00    0.560E+00
DAV:   8    -0.354255802487E+03    0.28756E-04   -0.55837E-03  1776   0.634E-01    0.453E+00
DAV:   9    -0.354255685328E+03    0.11716E-03   -0.21209E-03  1416   0.520E-01    0.331E+00
DAV:  10    -0.354255577401E+03    0.10793E-03   -0.81061E-04  1184   0.571E-01    0.246E+00
DAV:  11    -0.354255523890E+03    0.53512E-04   -0.62797E-04  1120   0.550E-01    0.184E+00
DAV:  12    -0.354255508075E+03    0.15814E-04   -0.54730E-04  1088   0.531E-01    0.140E+00
DAV:  13    -0.354255525385E+03   -0.17310E-04   -0.60056E-04  1048   0.451E-01    0.108E+00
DAV:  14    -0.354255564645E+03   -0.39260E-04   -0.62682E-04  1024   0.434E-01
   1 F= -.35425556E+03 E0= -.35425556E+03  d E =-.791027E-60  mag=     3.0000
```

```
* Integrated atomic properties
# Integrable properties 1 to 4
# Id   cp   ncp   Name  Z   mult     Volume            Pop             Lap          electrons
  1    1    1      F    9   --   1.05025611E+02  9.63024730E+00 -1.89091228E-01  7.71587313E+00
  2    2    2      F    9   --   1.01757358E+02  9.83634209E+00  4.70284299E-02  7.74580151E+00
  3    3    3      F    9   --   9.31283853E+01  9.87749679E+00 -6.41177479E-02  7.71191479E+00
  4    4    4      F    9   --   1.12421551E+02  9.54616655E+00 -2.45233439E-02  7.59197204E+00
  5    5    5      F    9   --   1.13521854E+02  9.62442714E+00 -8.18605173E-02  7.71177030E+00
  6    6    6      F    9   --   8.94291610E+01  9.70690590E+00 -4.79293610E-02  7.71604453E+00
  7    7    7      F    9   --   1.11241700E+02  9.67908660E+00 -4.01118557E-01  7.73597200E+00
  8    8    8      F    9   --   9.97241573E+01  9.72311542E+00 -1.67536244E-01  7.71329892E+00
  9    9    9      F    9   --   1.16299899E+02  9.61105804E+00 -3.13211556E-01  7.65028591E+00
  10   10   10     F    9   --   9.94834793E+01  9.71317343E+00 -3.03559380E-01  7.67982905E+00
  11   11   11     F    9   --   1.00104134E+02  9.91996470E+00  2.47942688E-01  7.72775184E+00
  12   12   12     F    9   --   1.15031473E+02  9.62859583E+00  3.99003704E-01  7.66055360E+00
  13   13   13     F    9   --   1.01469154E+02  9.74271218E+00 -3.50700124E-04  7.74201676E+00
  14   14   14     F    9   --   9.93542628E+01  9.60905828E+00  7.51438705E-02  7.66707371E+00
  15   15   15     F    9   --   1.09368034E+02  9.61339697E+00  4.17488233E-01  7.65648981E+00
  16   16   16     F    9   --   1.09562776E+02  9.63005761E+00  2.84713369E-02  7.69492117E+00
  17   17   17     F    9   --   9.33725010E+01  9.67592967E+00 -5.32763954E-03  7.72214636E+00
  18   18   18     F    9   --   9.95249157E+01  9.68310543E+00  4.51030412E-02  7.76086178E+00
  19   19   19     F    9   --   1.27641486E+02  9.57674017E+00 -1.55134730E-01  7.57975458E+00
  20   20   20     F    9   --   1.06988894E+02  9.54095315E+00 -1.21536594E-01  7.55999456E+00
  21   21   21     F    9   --   1.26706288E+02  9.61514368E+00 -7.95264191E-02  7.56510070E+00
  22   22   22     F    9   --   1.30765351E+02  9.58124915E+00 -1.66294454E-02  7.65269078E+00
  23   23   23     F    9   --   1.28690679E+02  9.53285898E+00 -2.24506934E-01  7.58540616E+00
  24   24   24     F    9   --   9.92087163E+01  9.68701886E+00 -5.09861577E-02  7.70204781E+00
  25   25   25     F    9   --   1.02516922E+02  9.69251281E+00  2.19314029E-01  7.60647094E+00
  26   26   26     F    9   --   1.21001385E+02  9.80245973E+00  3.03417184E-01  7.57620744E+00
  27   27   27     F    9   --   1.13276633E+02  9.66669672E+00  2.85196650E-01  7.64082598E+00
  28   28   28     F    9   --   1.02570299E+02  9.65218069E+00  6.37898789E-02  7.69903148E+00
  29   29   29     F    9   --   9.73166530E+01  9.91359835E+00  3.86478898E-01  7.71545782E+00
  30   30   30     F    9   --   9.33169255E+01  9.72060221E+00  1.81241806E-01  7.72763969E+00
  31   31   31     F    9   --   1.00438861E+02  9.64244917E+00 -1.70795756E-02  7.65946339E+00
  32   32   32     F    9   --   1.02527151E+02  9.72300891E+00 -2.49443051E-02  7.76258960E+00
  33   33   33     F    9   --   1.05282636E+02  9.77882175E+00 -7.53567387E-02  7.71630113E+00
  34   34   34     F    9   --   1.06703721E+02  9.66561984E+00 -2.78442478E-02  7.70225587E+00
  35   35   35     F    9   --   9.89474447E+01  9.65658577E+00 -3.55383940E-01  7.66432527E+00
  36   36   36     F    9   --   1.10329551E+02  9.76541477E+00 -4.29509134E-01  7.70209122E+00
  37   37   37     Ti   22  --   4.45595253E+01  1.87113585E+01 -1.31273672E-01  9.38894882E+00
  38   38   38     Ti   22  --   4.55589836E+01  1.89402342E+01 -1.50011881E-01  9.40920177E+00
  39   39   39     Ti   22  --   4.50100532E+01  1.93971666E+01  1.63789363E-01  9.41046525E+00
  40   40   40     Ti   22  --   4.50488774E+01  1.94788185E+01  9.00159515E-02  9.40173228E+00
  41   41   41     Ti   22  --   4.41217018E+01  1.88785641E+01  9.95301660E-02  9.38681455E+00
  42   42   42     Ti   22  --   4.43851355E+01  1.87469322E+01 -1.38854572E-01  9.39649834E+00
  43   43   43     Co   27  --   5.92179424E+01  2.49305306E+01  1.86517607E-01  1.53715370E+01
  44   44   44     Sb   51  --   5.70900812E+01  4.69535171E+01  4.32143336E-01  1.16332461E+01
  45   45   45     Yb   70  --   8.01052553E+01  6.21061879E+01  8.18469288E-03  2.15521320E+01
  46   46   46     Au   79  --   1.36088018E+02  7.93332287E+01 -5.77013552E-02  1.76260045E+01
  47    --   --    ??   --  --   7.99214205E-01  3.98726972E-04 -1.61036607E-02  4.01999610E-04
  48    --   --    ??   --  --   2.67861270E-01  1.08927453E-04  5.61930065E-03  1.09720303E-04
  49    --   --    ??   --  --   1.60793199E+00  4.37067154E-04 -2.03695197E-02  4.36528232E-04
  50    --   --    ??   --  --   7.08986853E-01  1.85969936E-04  1.06211302E-02  1.86202622E-04
  51    --   --    ??   --  --   1.98216397E-01  5.46932664E-05 -4.66214092E-03  5.46924798E-05
------------------------------------------------------------------------------------------------
  Sum                            4.44881779E+03  6.76142478E+02 -7.39830940E-12  3.99000001E+02
```

The error bar is the root of the sum of the squares of the two changes in each element's mean. It covers the settings and the choice between these two functionals, and not the choice of how to divide space.

| Element | First run (e) | Lighter settings (e) | HSE06 (e) | ± |
| --- | --- | --- | --- | --- |
| Yb | +2.416 | +2.418 | +2.448 | 0.030 |
| Ti | +2.521 | +2.517 | +2.601 | 0.084 |
| Co | +1.626 | +1.627 | +1.629 | 0.002 |
| Sb | +3.347 | +3.348 | +3.367 | 0.018 |
| Au | +1.329 | +1.332 | +1.374 | 0.042 |
| F | -0.662 | -0.662 | -0.678 | 0.017 |

Hirshfeld's rule divides space otherwise. It shares the density at each point among the atoms in proportion to their free, neutral densities, and usually gives smaller charges. Here it was applied to the smooth valence density of the first run.

```
* Integrated atomic properties
# Integrable properties 1 to 4
# Id   cp   ncp   Name  Z   mult     Volume            Pop             Lap          electrons
  1    1    1      F    9   --   6.78125251E+01  9.31860946E+00 -2.17296427E+00  7.18423680E+00
  2    2    2      F    9   --   6.44696259E+01  9.21616713E+00 -2.18412263E+00  7.20571738E+00
  3    3    3      F    9   --   6.17117499E+01  9.24518243E+00 -2.20229135E+00  7.17854492E+00
  4    4    4      F    9   --   8.02070284E+01  9.20798324E+00 -1.52122670E+00  7.19938893E+00
  5    5    5      F    9   --   6.97908811E+01  9.20164275E+00 -2.11294875E+00  7.18644041E+00
  6    6    6      F    9   --   6.09938219E+01  9.24051379E+00 -2.07332718E+00  7.20978769E+00
  7    7    7      F    9   --   7.10580429E+01  9.14644691E+00 -2.29364577E+00  7.15484137E+00
  8    8    8      F    9   --   6.84201512E+01  9.19679551E+00 -2.07267058E+00  7.17194968E+00
  9    9    9      F    9   --   8.19089098E+01  9.13507496E+00 -1.81164063E+00  7.16113775E+00
  10   10   10     F    9   --   7.17603630E+01  9.18350424E+00 -1.89611071E+00  7.16993520E+00
  11   11   11     F    9   --   6.69273446E+01  9.12833540E+00 -2.30943335E+00  7.14940054E+00
  12   12   12     F    9   --   8.22802353E+01  9.19085012E+00 -1.81533549E+00  7.16987097E+00
  13   13   13     F    9   --   6.55575938E+01  9.22921641E+00 -2.06579208E+00  7.23397362E+00
  14   14   14     F    9   --   6.76351942E+01  9.16495614E+00 -1.88004647E+00  7.19835633E+00
  15   15   15     F    9   --   7.28170468E+01  9.24044804E+00 -1.85445431E+00  7.19266468E+00
  16   16   16     F    9   --   6.79606880E+01  9.13819074E+00 -2.08951290E+00  7.17512712E+00
  17   17   17     F    9   --   6.30589440E+01  9.21590912E+00 -2.06784582E+00  7.21942446E+00
  18   18   18     F    9   --   6.39367461E+01  9.24865612E+00 -2.09975491E+00  7.24241616E+00
  19   19   19     F    9   --   8.53514235E+01  9.18300237E+00 -1.58260000E+00  7.17317964E+00
  20   20   20     F    9   --   7.74946302E+01  9.19134463E+00 -1.49364527E+00  7.17174520E+00
  21   21   21     F    9   --   8.84649801E+01  9.24304025E+00 -1.49964550E+00  7.17704849E+00
  22   22   22     F    9   --   8.60290481E+01  9.21272543E+00 -1.60326348E+00  7.23996908E+00
  23   23   23     F    9   --   8.75795811E+01  9.18917461E+00 -1.51865977E+00  7.19032771E+00
  24   24   24     F    9   --   6.46176488E+01  9.14253923E+00 -2.13115563E+00  7.17120470E+00
  25   25   25     F    9   --   7.45309436E+01  9.16776459E+00 -1.54351060E+00  7.20838296E+00
  26   26   26     F    9   --   8.65312983E+01  9.17669333E+00 -1.47870959E+00  7.18918564E+00
  27   27   27     F    9   --   7.61908755E+01  9.21779248E+00 -1.69121124E+00  7.21255323E+00
  28   28   28     F    9   --   6.64744809E+01  9.14366072E+00 -2.16820307E+00  7.16765895E+00
  29   29   29     F    9   --   6.38898270E+01  9.16897340E+00 -2.05093568E+00  7.21098671E+00
  30   30   30     F    9   --   6.26357150E+01  9.21930479E+00 -2.06441603E+00  7.22156006E+00
  31   31   31     F    9   --   6.73153290E+01  9.16384243E+00 -1.91493596E+00  7.18518622E+00
  32   32   32     F    9   --   6.57037448E+01  9.24409156E+00 -2.07918247E+00  7.24712368E+00
  33   33   33     F    9   --   6.54483479E+01  9.19308985E+00 -2.14400966E+00  7.18484589E+00
  34   34   34     F    9   --   6.66988045E+01  9.16413859E+00 -2.10800975E+00  7.18024808E+00
  35   35   35     F    9   --   6.69168150E+01  9.20677770E+00 -1.89866126E+00  7.19187229E+00
  36   36   36     F    9   --   6.89137384E+01  9.28946863E+00 -2.10379347E+00  7.18027114E+00
  37   37   37     Ti   22  --   1.89362006E+02  2.13597469E+01  7.67358222E+00  1.13105182E+01
  38   38   38     Ti   22  --   2.04894472E+02  2.12632255E+01  7.65662992E+00  1.13320503E+01
  39   39   39     Ti   22  --   1.99356734E+02  2.32338780E+01  7.60107591E+00  1.13202550E+01
  40   40   40     Ti   22  --   1.86387943E+02  2.24254444E+01  7.63490664E+00  1.13200990E+01
  41   41   41     Ti   22  --   1.92620473E+02  2.17721084E+01  7.68972788E+00  1.13115920E+01
  42   42   42     Ti   22  --   1.84190458E+02  2.30624281E+01  7.72173589E+00  1.13312090E+01
  43   43   43     Co   27  --   1.49599460E+02  2.83243992E+01  4.92542549E+00  1.65672332E+01
  44   44   44     Sb   51  --   1.86343436E+02  4.84883052E+01  9.12603469E+00  1.41355677E+01
  45   45   45     Yb   70  --   2.01178880E+02  6.80025891E+01  6.71531505E+00  2.31296777E+01
  46   46   46     Au   79  --   1.85789805E+02  7.31330721E+01  2.85323863E+00  1.83352315E+01
------------------------------------------------------------------------------------------------
  Sum                            4.44881779E+03  6.82231104E+02 -4.10285139E-11  3.98999997E+02
```

critic2 took 11.3 s, reading the grids included, with 16 threads (AMD EPYC).

| Element | Valence | Mean N | Hirshfeld charge (e) | Bader charge (e) |
| --- | --- | --- | --- | --- |
| Yb | 24 | 23.130 | +0.870 | +2.416 |
| Ti | 12 | 11.321 | +0.679 | +2.521 |
| Co | 17 | 16.567 | +0.433 | +1.626 |
| Sb | 15 | 14.136 | +0.864 | +3.347 |
| Au | 19 | 18.335 | +0.665 | +1.329 |
| F | 7 | 7.192 | -0.192 | -0.662 |

The nominal charges are oxidation states that were assumed with the composition, and not calculated, so they need not be this structure's. Against them the mean Bader charges are Yb +2.42 for +3 (81%), Ti +2.52 for +4 (63%), Co +1.63 for +3 (54%), Sb +3.35 for +3 (112%), Au +1.33 for +3 (44%) and F -0.66 for -1 (66%).

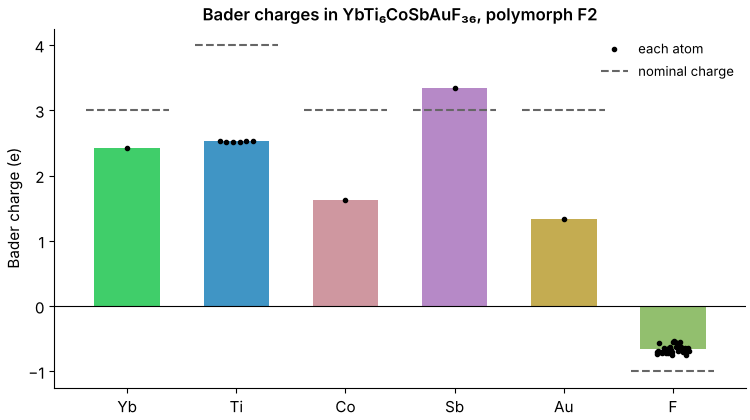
The Bader charge of each atom (dots) and each element's mean (bars), with the assumed nominal charges (dashed).

Neighbours are pairs with no third atom in the sphere that they span, and within 1.2 times either atom's nearest distance, with each distance scaled by the two covalent radii. A contact with under a fifth of the density of the densest one between the same elements is left out, as is one whose line dips twice. Along each pair's straight line the density of all electrons was interpolated, and its least value found. That lies close to the bond critical point of an unbent bond. It is low where closed shells touch, and higher where electrons are shared. Its place divides the distance into two radii.

| Pair | Distance (Å) | In the cell | Least density (e/Å³) | First radius (Å) | Second radius (Å) |
| --- | --- | --- | --- | --- | --- |
| Sb–F9 | 1.854 | 1 | 1.041 | 0.95 | 0.91 |
| Sb–F10 | 1.867 | 1 | 1.002 | 0.95 | 0.91 |
| Sb–F12 | 1.868 | 1 | 1.007 | 0.95 | 0.92 |
| Sb–F8 | 1.899 | 1 | 0.919 | 0.97 | 0.93 |
| Sb–F7 | 1.986 | 1 | 0.726 | 1.03 | 0.95 |
| Sb–F11 | 1.988 | 1 | 0.724 | 1.01 | 0.97 |
| Ti6–F20 | 1.729 | 1 | 1.205 | 0.88 | 0.85 |
| Ti1–F21 | 1.734 | 1 | 1.190 | 0.88 | 0.85 |
| Ti5–F19 | 1.742 | 1 | 1.160 | 0.89 | 0.85 |
| Ti3–F26 | 1.743 | 1 | 1.158 | 0.89 | 0.85 |
| Ti3–F23 | 1.750 | 1 | 1.139 | 0.89 | 0.86 |
| Ti4–F4 | 1.755 | 1 | 1.123 | 0.90 | 0.86 |
| Ti2–F25 | 1.766 | 1 | 1.088 | 0.90 | 0.87 |
| Ti4–F27 | 1.784 | 1 | 1.021 | 0.91 | 0.87 |
| Ti2–F22 | 1.802 | 1 | 0.976 | 0.92 | 0.88 |
| Ti2–F16 | 1.837 | 1 | 0.859 | 0.94 | 0.90 |
| Ti2–F36 | 1.855 | 1 | 0.816 | 0.95 | 0.91 |
| Ti6–F6 | 1.863 | 1 | 0.799 | 0.95 | 0.91 |
| Ti6–F29 | 1.863 | 1 | 0.799 | 0.95 | 0.91 |
| Ti5–F34 | 1.865 | 1 | 0.788 | 0.95 | 0.91 |
| Ti1–F17 | 1.872 | 1 | 0.770 | 0.95 | 0.92 |
| Ti4–F24 | 1.874 | 1 | 0.770 | 0.96 | 0.92 |
| Ti5–F35 | 1.877 | 1 | 0.763 | 0.96 | 0.92 |
| Ti1–F5 | 1.879 | 1 | 0.765 | 0.96 | 0.92 |
| Ti1–F30 | 1.881 | 1 | 0.758 | 0.96 | 0.92 |
| Ti1–F33 | 1.884 | 1 | 0.748 | 0.96 | 0.92 |
| Ti5–F3 | 1.896 | 1 | 0.721 | 0.97 | 0.93 |
| Ti5–F28 | 1.896 | 1 | 0.722 | 0.97 | 0.93 |
| Ti6–F15 | 1.901 | 1 | 0.716 | 0.97 | 0.93 |
| Ti3–F1 | 1.905 | 1 | 0.699 | 0.97 | 0.93 |
| Ti6–F31 | 1.906 | 1 | 0.695 | 0.97 | 0.93 |
| Ti4–F13 | 1.924 | 1 | 0.674 | 0.98 | 0.94 |
| Ti4–F2 | 1.956 | 1 | 0.614 | 1.00 | 0.96 |
| Ti5–F14 | 1.962 | 1 | 0.596 | 1.00 | 0.96 |
| Ti3–F32 | 1.968 | 1 | 0.597 | 1.00 | 0.96 |
| Ti3–F18 | 1.981 | 1 | 0.574 | 0.99 | 0.99 |
| Ti3–F28 | 1.984 | 1 | 0.551 | 0.99 | 0.99 |
| Ti6–F1 | 1.997 | 1 | 0.545 | 1.02 | 0.98 |
| Ti4–F3 | 2.012 | 1 | 0.510 | 1.01 | 1.01 |
| Ti1–F2 | 2.034 | 1 | 0.494 | 1.02 | 1.02 |
| Ti2–F11 | 2.038 | 1 | 0.468 | 1.02 | 1.02 |
| Ti2–F7 | 2.090 | 1 | 0.407 | 1.04 | 1.04 |
| Au–F14 | 2.063 | 1 | 0.649 | 1.11 | 0.95 |
| Au–F31 | 2.082 | 1 | 0.611 | 1.12 | 0.96 |
| Au–F15 | 2.123 | 1 | 0.559 | 1.15 | 0.98 |
| Au–F35 | 2.160 | 1 | 0.507 | 1.17 | 0.99 |
| Co–F24 | 1.950 | 1 | 0.511 | 0.96 | 0.99 |
| Co–F34 | 1.956 | 1 | 0.497 | 0.96 | 1.00 |
| Co–F33 | 1.978 | 1 | 0.478 | 0.97 | 1.01 |
| Co–F5 | 1.999 | 1 | 0.449 | 0.98 | 1.02 |
| Co–F36 | 2.029 | 1 | 0.417 | 0.99 | 1.03 |
| Co–F16 | 2.076 | 1 | 0.362 | 1.02 | 1.06 |
| Yb–F18 | 2.171 | 1 | 0.460 | 1.15 | 1.02 |
| Yb–F32 | 2.183 | 1 | 0.454 | 1.16 | 1.03 |
| Yb–F17 | 2.197 | 1 | 0.427 | 1.16 | 1.03 |
| Yb–F13 | 2.208 | 1 | 0.419 | 1.17 | 1.04 |
| Yb–F30 | 2.241 | 1 | 0.377 | 1.19 | 1.05 |
| Yb–F29 | 2.259 | 1 | 0.357 | 1.20 | 1.06 |
| Yb–F6 | 2.261 | 1 | 0.353 | 1.20 | 1.06 |
| Yb–F8 | 2.722 | 1 | 0.102 | 1.42 | 1.31 |

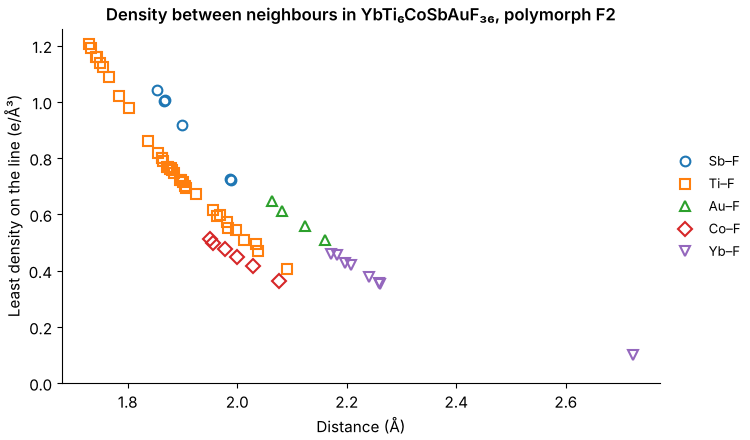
The least electron density on the straight line between each pair of neighbours, against their distance.

This is the density in e/Å³ along the densest contact of each pair of elements, against the share of the way from the first atom to the second.

| Share | Sb–F, 1.85 Å | Ti–F, 1.73 Å | Au–F, 2.06 Å | Co–F, 1.95 Å | Yb–F, 2.17 Å |
| --- | --- | --- | --- | --- | --- |
| 0.15 | 42.9 | 19.8 | 71.2 | 28.2 | 62.6 |
| 0.20 | 27.5 | 10.5 | 21.9 | 16.4 | 17.7 |
| 0.25 | 16.4 | 8.01 | 10.9 | 7.94 | 7.63 |
| 0.30 | 8.24 | 5.42 | 5.75 | 3.62 | 4.07 |
| 0.35 | 3.98 | 3.38 | 3 | 1.69 | 2.2 |
| 0.40 | 2.07 | 2.11 | 1.61 | 0.883 | 1.18 |
| 0.45 | 1.29 | 1.45 | 0.964 | 0.573 | 0.68 |
| 0.50 | 1.05 | 1.21 | 0.697 | 0.512 | 0.487 |
| 0.55 | 1.09 | 1.29 | 0.656 | 0.611 | 0.473 |
| 0.60 | 1.37 | 1.65 | 0.799 | 0.878 | 0.616 |
| 0.65 | 1.9 | 2.34 | 1.17 | 1.39 | 0.96 |
| 0.70 | 2.79 | 3.47 | 1.88 | 2.27 | 1.63 |
| 0.75 | 4.23 | 5.25 | 3.16 | 3.78 | 2.85 |
| 0.80 | 6.42 | 7.79 | 5.33 | 6.23 | 5.01 |
| 0.85 | 9.34 | 11.1 | 8.56 | 9.66 | 8.42 |

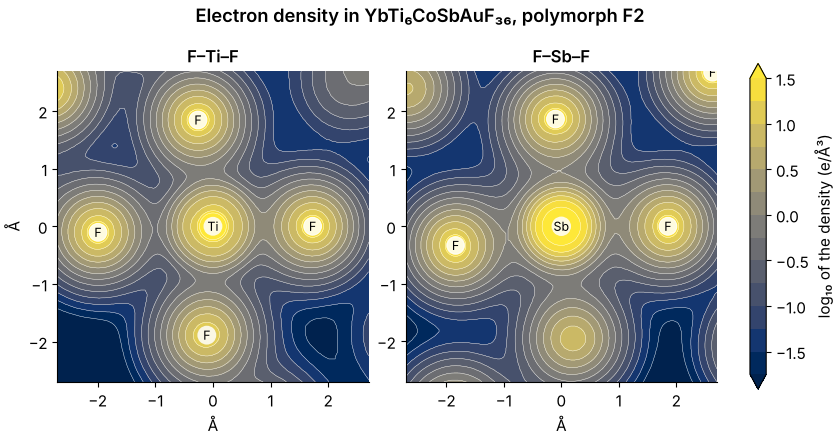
The density of all electrons in planes through F–Ti–F and F–Sb–F, with contours a quarter of a decade apart. Atoms within 0.35 Å of a plane are labelled.

The electron localisation function, ELF, is near 1 where electrons pair, 0.5 in a uniform gas, and near 0 between closed shells. It was found from the smooth valence orbitals, as the mean of the two spins', on a grid of 32×70×70 points, so it is only qualitative near a nucleus, and means nothing inside the cores. These are its values along the same lines.

| Share | Sb–F | Ti–F | Au–F | Co–F | Yb–F |
| --- | --- | --- | --- | --- | --- |
| 0.25 | 0.03 | 0.81 | 0.57 | 0.50 | 0.84 |
| 0.30 | 0.09 | 0.80 | 0.50 | 0.35 | 0.78 |
| 0.35 | 0.17 | 0.69 | 0.39 | 0.21 | 0.65 |
| 0.40 | 0.24 | 0.48 | 0.28 | 0.12 | 0.43 |
| 0.45 | 0.29 | 0.28 | 0.18 | 0.07 | 0.20 |
| 0.50 | 0.35 | 0.23 | 0.13 | 0.10 | 0.10 |
| 0.55 | 0.46 | 0.35 | 0.20 | 0.30 | 0.14 |
| 0.60 | 0.62 | 0.57 | 0.41 | 0.58 | 0.37 |
| 0.65 | 0.73 | 0.74 | 0.66 | 0.76 | 0.67 |
| 0.70 | 0.77 | 0.80 | 0.78 | 0.82 | 0.80 |
| 0.75 | 0.74 | 0.78 | 0.80 | 0.82 | 0.83 |

| Pair | Mean ELF where the density is least |
| --- | --- |
| Sb–F | 0.33 |
| Ti–F | 0.17 |
| Au–F | 0.16 |
| Co–F | 0.08 |
| Yb–F | 0.08 |

Its maxima above 0.6 that lie over 0.45 Å from every nucleus mark bonding pairs, lone pairs, or the closed outer shell of an anion or a cation. One this close to a heavy atom can lie inside its core. In a void with almost no density the function is unreliable. Those over 0.5 Å beyond the nearest atom's covalent radius aren't listed. This is the highest beside each site.

| Nearest site | ELF | Fractional position | Distance (Å) | Next nearest | Its distance (Å) |
| --- | --- | --- | --- | --- | --- |
| F7 | 0.86 | 0.406 0.871 0.900 | 0.56 | Sb | 2.26 |
| F11 | 0.86 | 0.875 0.914 0.943 | 0.54 | Ti2 | 2.20 |
| F9 | 0.86 | 0.625 0.900 0.086 | 0.56 | Sb | 2.05 |
| Ti2 | 0.86 | 0.000 0.929 0.800 | 0.50 | F11 | 1.55 |
| F8 | 0.86 | 0.656 0.186 0.000 | 0.52 | Sb | 2.11 |
| F12 | 0.86 | 0.469 0.114 0.786 | 0.52 | Sb | 2.10 |
| F14 | 0.86 | 0.531 0.600 0.529 | 0.54 | Au | 2.20 |
| F10 | 0.86 | 0.094 0.143 0.971 | 0.54 | Sb | 2.08 |
| F15 | 0.86 | 0.719 0.586 0.829 | 0.52 | Ti6 | 2.12 |
| F35 | 0.86 | 0.000 0.586 0.657 | 0.56 | Ti5 | 2.19 |
| F31 | 0.86 | 0.281 0.486 0.900 | 0.55 | Ti6 | 2.09 |
| Ti1 | 0.86 | 0.062 0.114 0.343 | 0.50 | F2 | 1.54 |
| Ti4 | 0.86 | 0.156 0.343 0.514 | 0.51 | F3 | 1.53 |
| F25 | 0.86 | 0.031 0.129 0.771 | 0.52 | F20 | 2.18 |
| Yb | 0.85 | 0.500 0.343 0.214 | 0.49 | F32 | 1.85 |
| F20 | 0.85 | 0.000 0.271 0.814 | 0.55 | F25 | 2.20 |
| F22 | 0.85 | 0.188 0.729 0.857 | 0.54 | Ti2 | 2.22 |
| Ti3 | 0.85 | 0.750 0.586 0.171 | 0.51 | F32 | 1.50 |
| F21 | 0.85 | 0.094 0.929 0.200 | 0.55 | Ti1 | 2.27 |
| F19 | 0.85 | 0.250 0.700 0.371 | 0.53 | Ti5 | 2.27 |
| F28 | 0.85 | 0.625 0.657 0.343 | 0.55 | Ti3 | 2.18 |
| F26 | 0.85 | 0.000 0.771 0.171 | 0.54 | Ti3 | 2.20 |
| F23 | 0.85 | 0.406 0.671 0.129 | 0.54 | Ti3 | 2.12 |
| F24 | 0.85 | 0.438 0.143 0.614 | 0.56 | Ti4 | 2.09 |
| F1 | 0.85 | 0.906 0.614 0.986 | 0.54 | Ti3 | 2.18 |
| Ti6 | 0.85 | 0.938 0.457 0.957 | 0.49 | F1 | 1.53 |
| F4 | 0.85 | 0.844 0.329 0.629 | 0.53 | Ti4 | 2.23 |
| F36 | 0.85 | 0.344 0.843 0.643 | 0.58 | Ti2 | 2.11 |
| F2 | 0.85 | 0.938 0.214 0.457 | 0.59 | Ti4 | 2.11 |
| F5 | 0.85 | 0.312 0.943 0.400 | 0.55 | Ti1 | 2.03 |
| Ti5 | 0.85 | 0.844 0.629 0.500 | 0.49 | F14 | 1.48 |
| F32 | 0.85 | 0.750 0.429 0.243 | 0.54 | Ti3 | 2.24 |
| F27 | 0.85 | 0.500 0.371 0.571 | 0.55 | Ti4 | 2.07 |
| F3 | 0.85 | 0.094 0.471 0.414 | 0.55 | Ti5 | 2.07 |
| F13 | 0.85 | 0.500 0.329 0.386 | 0.56 | Ti4 | 2.16 |
| F29 | 0.85 | 0.594 0.371 0.986 | 0.57 | Ti6 | 2.10 |
| F18 | 0.85 | 0.188 0.529 0.229 | 0.53 | Ti3 | 2.18 |
| F16 | 0.85 | 0.781 0.886 0.686 | 0.51 | Ti2 | 2.04 |
| F6 | 0.85 | 0.188 0.300 0.043 | 0.54 | Ti6 | 2.10 |
| F30 | 0.85 | 0.375 0.129 0.214 | 0.56 | Ti1 | 2.11 |
| F33 | 0.85 | 0.750 0.086 0.429 | 0.55 | Ti1 | 2.03 |
| F17 | 0.85 | 0.844 0.200 0.186 | 0.54 | Ti1 | 2.04 |
| F34 | 0.85 | 0.812 0.829 0.471 | 0.52 | Co | 1.98 |
| Au | 0.67 | 0.438 0.543 0.757 | 0.53 | F31 | 1.75 |

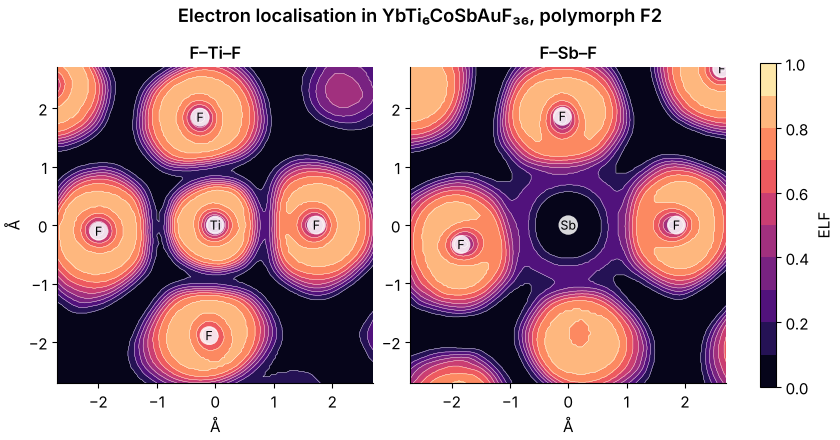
The electron localisation function of the valence electrons in planes through F–Ti–F and F–Sb–F. Atoms within 0.35 Å of a plane are labelled, and values inside their cores mean nothing. Any specks or ragged edges where the density is low are numerical noise.

VASP averages an electron's electrostatic energy in the smooth density over a small sphere round each nucleus. Between atoms of one element, a lower energy tends to bind the core electrons more tightly. It isn't a core level, which also feels exchange and correlation, and the true shape of the atom's own shells inside its sphere. So calculated core levels can split by more or less. These are VASP's values in eV, with the atoms in order of atomic number.

```
 average (electrostatic) potential at core
       1-121.8766       2-121.2774       3-121.9487       4-121.0148       5-121.4259
       6-121.9523       7-122.2312       8-121.5917       9-121.1895      10-121.2362
      11-122.3613      12-121.2621      13-121.2154      14-121.6858      15-122.0349
      16-121.9722      17-121.6636      18-121.0768      19-121.5638      20-121.6659
      21-121.3209      22-121.0120      23-120.9367      24-121.6361      25-120.9746
      26-120.9347      27-121.2030      28-122.1025      29-121.9809      30-121.6165
      31-122.0848      32-120.9992      33-121.4596      34-121.7842      35-122.0673
      36-121.9578      37-110.3635      38-110.4752      39-110.0311      40-110.1799
      41-110.6800      42-110.6898      43 -94.6387      44 -92.8113      45 -80.7176
      46 -98.9750
```

| Site | Energy at the core (eV) | Below the element's mean (eV) | Madelung potential of the Bader charges (V) | Of the nominal charges (V) |
| --- | --- | --- | --- | --- |
| Yb | -80.718 | 0.00 | -20.91 | -27.92 |
| Ti1 | -110.364 | -0.04 | -24.75 | -38.11 |
| Ti2 | -110.475 | +0.07 | -23.89 | -38.37 |
| Ti3 | -110.031 | -0.37 | -24.71 | -39.24 |
| Ti4 | -110.180 | -0.22 | -24.53 | -35.20 |
| Ti5 | -110.680 | +0.28 | -24.51 | -34.17 |
| Ti6 | -110.690 | +0.29 | -24.16 | -38.36 |
| Co | -94.639 | 0.00 | -17.15 | -25.24 |
| Sb | -92.811 | 0.00 | -29.57 | -38.88 |
| Au | -98.975 | 0.00 | -13.28 | -22.34 |
| F1 | -121.877 | +0.31 | +10.76 | +16.39 |
| F2 | -121.277 | -0.29 | +10.82 | +19.10 |
| F3 | -121.949 | +0.38 | +10.95 | +20.43 |
| F4 | -121.015 | -0.55 | +6.91 | +14.19 |
| F5 | -121.426 | -0.14 | +9.76 | +18.34 |
| F6 | -121.952 | +0.39 | +10.89 | +13.06 |
| F7 | -122.231 | +0.67 | +11.78 | +9.08 |
| F8 | -121.592 | +0.03 | +10.23 | +3.71 |
| F9 | -121.189 | -0.37 | +8.48 | +2.02 |
| F10 | -121.236 | -0.33 | +9.50 | +2.14 |
| F11 | -122.361 | +0.80 | +11.83 | +8.03 |
| F12 | -121.262 | -0.30 | +9.19 | +4.87 |
| F13 | -121.215 | -0.35 | +10.32 | +16.87 |
| F14 | -121.686 | +0.12 | +8.22 | +19.48 |
| F15 | -122.035 | +0.47 | +8.51 | +17.70 |
| F16 | -121.972 | +0.41 | +10.21 | +18.36 |
| F17 | -121.664 | +0.10 | +10.35 | +13.32 |
| F18 | -121.077 | -0.49 | +10.38 | +14.78 |
| F19 | -121.564 | 0.00 | +7.19 | +15.28 |
| F20 | -121.666 | +0.10 | +7.17 | +10.10 |
| F21 | -121.321 | -0.24 | +6.52 | +8.53 |
| F22 | -121.012 | -0.55 | +7.86 | +14.22 |
| F23 | -120.937 | -0.63 | +6.34 | +9.34 |
| F24 | -121.636 | +0.07 | +9.99 | +18.77 |
| F25 | -120.975 | -0.59 | +7.66 | +10.03 |
| F26 | -120.935 | -0.63 | +6.06 | +8.41 |
| F27 | -121.203 | -0.36 | +8.06 | +16.92 |
| F28 | -122.103 | +0.54 | +10.26 | +17.71 |
| F29 | -121.981 | +0.42 | +10.61 | +13.87 |
| F30 | -121.617 | +0.05 | +10.66 | +13.12 |
| F31 | -122.085 | +0.52 | +8.66 | +16.64 |
| F32 | -120.999 | -0.57 | +10.31 | +14.76 |
| F33 | -121.460 | -0.10 | +9.90 | +18.70 |
| F34 | -121.784 | +0.22 | +9.80 | +20.13 |
| F35 | -122.067 | +0.50 | +9.01 | +20.55 |
| F36 | -121.958 | +0.39 | +10.25 | +19.70 |

The Madelung potentials are Ewald sums over point charges at the other nuclei. A higher one binds electrons more tightly, but it leaves out the atom's own charge and the shapes of its neighbours, so it need not follow small shifts. Their energy, E = ½ Σ qV, is -8.58 eV per atom with the Bader charges and -18.87 with the nominal ones.

## Thermal expansion and heat capacity of polymorph F2

The phonons here are calculated in the learned interatomic potential that was used for the structure search.

A harmonic crystal doesn't expand. A real one does because its frequencies change with strain, so that straining it can lower the phonons' free energy at the cost of some elastic energy. Two routes are taken. The first expands to first order about the static structure, which gives every direction. The second finds the least of the free energy over several volumes, which also gives the bulk modulus against temperature, but it keeps the static shape of the cell at each volume. Neither includes the change of frequency that the phonons' own amplitudes bring.

Polymorph F2's values are those of ordering F2-1 (P1, 46 atoms) alone. It stands for 100% of the weight at 300 K, which is its own and that of any other orderings that weren't calculated and are assigned to it. It is periodic, so disorder among the sites isn't included.

### Polymorph F2

The ordering (P1, 46 atoms) was taken from DFT and relaxed again in the learned potential, since phonons need a structure at rest in the forces that are used. Its volume went from 14.332 to 14.772 Å³ per atom, a change of 3.1%, and the furthest that an atom moved within the cell was 0.325 Å. The conventional cell is then a = 5.377, b = 11.376 and c = 11.593 Å, with α = 84.5°, β = 85.4° and γ = 74.7°.

The force constants come from moving each of the 46 atoms of the primitive cell by ±0.02 Å along three axes, in a supercell of 2990 atoms whose shortest repeat is 36.9 Å. On a mesh of 12×6×6 wave vectors, which avoids Γ, the frequencies reach 25.18 THz and average 9.21 THz. The lowest is 0.13 THz, so none on this mesh is imaginary.

The softest interpolated modes were calculated again in supercells that hold their wave vectors, which are given in the conventional cell's reciprocal axes.

| q | Atoms in the supercell | Lowest mode as interpolated (THz) | Calculated directly (THz) |
| --- | --- | --- | --- |
| (0, 0, −1/5) | 230 | 0.12i | 0.24 |
| (0, 0, 1/6) | 276 | 0.13i | 0.20 |

The mesh's modes are spread as follows, per atom of the crystal. Each mode is divided among the elements by their shares of its kinetic energy.

| Frequency (THz) | All | F | Ti | Co | Sb | Yb | Au |
| --- | --- | --- | --- | --- | --- | --- | --- |
| 0.00 to 0.84 | 0.0241 | 0.0122 | 0.0037 | 0.0006 | 0.0016 | 0.0034 | 0.0026 |
| 0.84 to 1.68 | 0.1330 | 0.0765 | 0.0153 | 0.0022 | 0.0132 | 0.0080 | 0.0177 |
| 1.68 to 2.52 | 0.1927 | 0.1330 | 0.0200 | 0.0039 | 0.0095 | 0.0098 | 0.0165 |
| 2.52 to 3.36 | 0.2014 | 0.1598 | 0.0172 | 0.0039 | 0.0045 | 0.0060 | 0.0100 |
| 3.36 to 4.20 | 0.2016 | 0.1652 | 0.0164 | 0.0028 | 0.0029 | 0.0099 | 0.0044 |
| 4.20 to 5.04 | 0.2096 | 0.1710 | 0.0157 | 0.0050 | 0.0027 | 0.0118 | 0.0035 |
| 5.04 to 5.88 | 0.1798 | 0.1464 | 0.0140 | 0.0090 | 0.0016 | 0.0060 | 0.0027 |
| 5.88 to 6.72 | 0.1982 | 0.1668 | 0.0146 | 0.0106 | 0.0017 | 0.0031 | 0.0014 |
| 6.72 to 7.55 | 0.1660 | 0.1374 | 0.0173 | 0.0064 | 0.0023 | 0.0011 | 0.0013 |
| 7.55 to 8.39 | 0.1516 | 0.1265 | 0.0163 | 0.0034 | 0.0034 | 0.0009 | 0.0010 |
| 8.39 to 9.23 | 0.1960 | 0.1638 | 0.0229 | 0.0025 | 0.0044 | 0.0015 | 0.0009 |
| 9.23 to 10.07 | 0.1661 | 0.1280 | 0.0304 | 0.0025 | 0.0023 | 0.0017 | 0.0011 |
| 10.07 to 10.91 | 0.1306 | 0.0912 | 0.0275 | 0.0083 | 0.0011 | 0.0014 | 0.0011 |
| 10.91 to 11.75 | 0.0323 | 0.0217 | 0.0071 | 0.0021 | 0.0014 | 0.0001 | 0.0000 |
| 11.75 to 12.59 | 0.0337 | 0.0241 | 0.0082 | 0.0013 | 0.0000 | 0.0001 | 0.0001 |
| 12.59 to 13.43 | 0.0424 | 0.0367 | 0.0054 | 0.0001 | 0.0000 | 0.0001 | 0.0001 |
| 13.43 to 14.27 | 0.0455 | 0.0405 | 0.0047 | 0.0001 | 0.0000 | 0.0001 | 0.0001 |
| 14.27 to 15.11 | 0.0843 | 0.0746 | 0.0087 | 0.0002 | 0.0003 | 0.0000 | 0.0004 |
| 15.11 to 15.95 | 0.0555 | 0.0397 | 0.0156 | 0.0000 | 0.0001 | 0.0000 | 0.0001 |
| 15.95 to 16.79 | 0.0577 | 0.0448 | 0.0122 | 0.0000 | 0.0006 | 0.0000 | 0.0000 |
| 16.79 to 17.63 | 0.0453 | 0.0341 | 0.0111 | 0.0000 | 0.0001 | 0.0000 | 0.0000 |
| 17.63 to 18.47 | 0.0420 | 0.0315 | 0.0103 | 0.0000 | 0.0001 | 0.0000 | 0.0000 |
| 18.47 to 19.31 | 0.0554 | 0.0463 | 0.0077 | 0.0001 | 0.0011 | 0.0000 | 0.0001 |
| 19.31 to 20.15 | 0.0684 | 0.0594 | 0.0076 | 0.0002 | 0.0010 | 0.0001 | 0.0001 |
| 20.15 to 20.99 | 0.0537 | 0.0476 | 0.0046 | 0.0001 | 0.0015 | 0.0000 | 0.0000 |
| 20.99 to 21.83 | 0.0595 | 0.0470 | 0.0094 | 0.0000 | 0.0031 | 0.0000 | 0.0000 |
| 21.83 to 22.66 | 0.0217 | 0.0170 | 0.0006 | 0.0000 | 0.0042 | 0.0000 | 0.0000 |
| 22.66 to 23.50 | 0.0664 | 0.0474 | 0.0187 | 0.0000 | 0.0002 | 0.0000 | 0.0000 |
| 23.50 to 24.34 | 0.0460 | 0.0310 | 0.0148 | 0.0000 | 0.0001 | 0.0000 | 0.0000 |
| 24.34 to 25.18 | 0.0398 | 0.0265 | 0.0131 | 0.0000 | 0.0002 | 0.0000 | 0.0000 |

#### Heat capacity and entropy

With x = hν/kT, a mode adds k·x²eˣ/(eˣ − 1)² to the heat capacity, k[x/(eˣ − 1) − ln(1 − e⁻ˣ)] to the entropy, and hν/2 + kT ln(1 − e⁻ˣ) to the free energy. These are averaged over the mesh, and given per atom. The mean square frequency is 126.16 THz², which corresponds to a Debye temperature of (h/k)·√(5⟨ν²⟩/3) = 696 K.

| T (K) | Free energy (meV) | Energy (meV) | Entropy (k) | Cv (k) | Cv (J/(g K)) |
| --- | --- | --- | --- | --- | --- |
| 0 | 57.16 | 57.16 | 0.0000 | 0.0000 | 0.0000 |
| 30 | 57.06 | 57.40 | 0.1302 | 0.2663 | 0.0669 |
| 40 | 56.91 | 57.69 | 0.2275 | 0.4185 | 0.1052 |
| 50 | 56.67 | 58.12 | 0.3375 | 0.5727 | 0.1439 |
| 75 | 55.62 | 59.75 | 0.6401 | 0.9377 | 0.2356 |
| 100 | 53.90 | 62.12 | 0.9540 | 1.2495 | 0.3140 |
| 125 | 51.51 | 65.10 | 1.2613 | 1.5057 | 0.3784 |
| 150 | 48.47 | 68.57 | 1.5550 | 1.7162 | 0.4313 |
| 200 | 40.59 | 76.70 | 2.0954 | 2.0369 | 0.5119 |
| 250 | 30.50 | 85.99 | 2.5757 | 2.2635 | 0.5689 |
| 300 | 18.47 | 96.12 | 3.0035 | 2.4259 | 0.6097 |
| 350 | 4.69 | 106.83 | 3.3868 | 2.5439 | 0.6393 |
| 400 | −10.66 | 117.99 | 3.7325 | 2.6311 | 0.6612 |
| 450 | −27.43 | 129.48 | 4.0463 | 2.6967 | 0.6777 |
| 500 | −45.49 | 141.21 | 4.3332 | 2.7470 | 0.6904 |
| 600 | −85.08 | 165.21 | 4.8407 | 2.8171 | 0.7080 |
| 700 | −128.72 | 189.69 | 5.2786 | 2.8622 | 0.7193 |
| 800 | −175.90 | 214.49 | 5.6629 | 2.8927 | 0.7270 |
| 900 | −226.20 | 239.52 | 6.0049 | 2.9143 | 0.7324 |
| 1000 | −279.29 | 264.70 | 6.3128 | 2.9300 | 0.7363 |

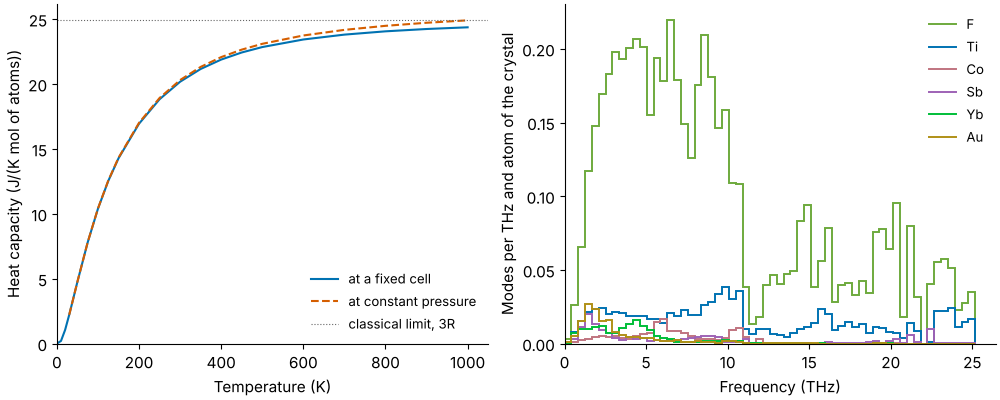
The lattice's heat capacity in F2 (left), and the density of the phonons from which it comes, divided among the elements by their shares of each mode's kinetic energy (right).

#### Stiffness

The cell was strained by ±0.6% in each of the six Voigt directions, with shears as engineering strains, and its atoms were relaxed each time. x, y and z are the Cartesian axes in which the conventional cell's unit vectors are a = (1.000, 0.016, 0.003), b = (0.249, 0.968, −0.017), c = (0.076, 0.097, 0.992). Stresses are in GPa, and positive in tension.

| Strain | xx | yy | zz | yz | xz | xy | Energy (meV/atom) | Largest shift (Å) |
| --- | --- | --- | --- | --- | --- | --- | --- | --- |
| +xx | 0.290 | 0.016 | 0.065 | 0.002 | −0.003 | −0.018 | 0.083 | 0.034 |
| −xx | −0.296 | −0.012 | −0.067 | −0.002 | 0.003 | 0.019 | 0.084 | 0.034 |
| +yy | 0.015 | 0.281 | 0.054 | 0.012 | 0.009 | −0.040 | 0.078 | 0.033 |
| −yy | −0.012 | −0.287 | −0.056 | −0.013 | −0.010 | 0.040 | 0.082 | 0.032 |
| +zz | 0.067 | 0.054 | 0.225 | 0.037 | 0.038 | 0.005 | 0.062 | 0.056 |
| −zz | −0.065 | −0.056 | −0.214 | −0.041 | −0.042 | −0.007 | 0.063 | 0.055 |
| +yz | 0.002 | 0.013 | 0.039 | 0.048 | 0.006 | 0.010 | 0.013 | 0.023 |
| −yz | −0.001 | −0.013 | −0.039 | −0.049 | −0.006 | −0.010 | 0.013 | 0.023 |
| +xz | −0.003 | 0.010 | 0.039 | 0.006 | 0.130 | −0.014 | 0.036 | 0.031 |
| −xz | 0.003 | −0.009 | −0.041 | −0.007 | −0.129 | 0.013 | 0.038 | 0.033 |
| +xy | −0.018 | −0.039 | 0.006 | 0.010 | −0.013 | 0.043 | 0.015 | 0.031 |
| −xy | 0.019 | 0.041 | −0.007 | −0.010 | 0.014 | −0.045 | 0.015 | 0.030 |

Each column of the stiffness is the difference between two such stresses over 0.012. So C₁₁ = (0.290 − (−0.296))/0.012 = 48.9 GPa. Making the matrix symmetric and giving it the relaxed structure's symmetry changes no entry by more than 0.1 GPa.

| C (GPa) | xx | yy | zz | yz | xz | xy |
| --- | --- | --- | --- | --- | --- | --- |
| xx | 48.9 | 2.3 | 11.0 | 0.3 | −0.5 | −3.0 |
| yy | 2.3 | 47.3 | 9.1 | 2.1 | 1.6 | −6.7 |
| zz | 11.0 | 9.1 | 36.6 | 6.5 | 6.6 | 1.1 |
| yz | 0.3 | 2.1 | 6.5 | 8.1 | 1.0 | 1.7 |
| xz | −0.5 | 1.6 | 6.6 | 1.0 | 21.6 | −2.2 |
| xy | −3.0 | −6.7 | 1.1 | 1.7 | −2.2 | 7.3 |

Its least eigenvalue is 4.5 GPa, so it resists every strain. Its inverse is the compliance S, and one over the sum of S's upper left nine entries is the static bulk modulus under even pressure, 16.6 GPa.

#### Grüneisen parameters

The force constants were calculated again in each of the twelve strained cells. A mode with eigenvector e and angular frequency ω then has γᵢ = −⟨e|∂D/∂εᵢ|e⟩/(2ω²) = −∂ln ω/∂εᵢ, where D is the dynamical matrix, and its volume parameter is the mean of γ along x, y and z. The optical modes at Γ are these. Modes within 0.005 THz share their mean. No separate long-range electric term is added to the phonons, so the splitting of longitudinal from transverse optical modes is missing at Γ and rough near it.

| Mode | THz | Mostly | γ xx | γ yy | γ zz | γ volume |
| --- | --- | --- | --- | --- | --- | --- |
| 4 | 0.98 | F 51% | 0.24 | 0.16 | 0.84 | 0.42 |
| 5 | 1.15 | F 60% | −0.28 | −0.06 | 0.49 | 0.05 |
| 6 | 1.30 | F 69% | −2.34 | −0.18 | 0.64 | −0.63 |
| 7 | 1.39 | F 68% | −0.14 | 1.22 | 1.56 | 0.88 |
| 8 | 1.43 | F 73% | 2.04 | 1.70 | 3.24 | 2.33 |
| 9 | 1.56 | F 56% | 2.87 | 0.14 | 1.55 | 1.52 |
| 10 | 1.68 | F 63% | 1.33 | −1.02 | 1.01 | 0.44 |
| 11 | 1.73 | F 74% | −0.29 | −0.54 | −0.19 | −0.34 |
| 12 | 1.92 | F 73% | −0.19 | 1.71 | 0.54 | 0.69 |
| 13 | 1.97 | F 86% | −0.33 | −0.06 | 0.36 | −0.01 |
| 14 | 2.08 | F 83% | −0.74 | 1.53 | 1.18 | 0.65 |
| 15 | 2.11 | F 79% | 0.39 | 0.94 | 1.36 | 0.90 |
| 16 | 2.16 | F 63% | 1.06 | 1.43 | 0.98 | 1.16 |
| 17 | 2.31 | F 77% | 0.28 | 1.63 | 0.37 | 0.76 |
| 18 | 2.57 | F 69% | 0.36 | 0.74 | 0.61 | 0.57 |
| 19 | 2.61 | F 73% | 1.02 | 0.36 | 1.16 | 0.85 |
| 20 | 2.69 | F 66% | 0.46 | 0.41 | −0.86 | 0.00 |
| 21 | 2.82 | F 85% | 0.05 | 0.28 | 2.21 | 0.84 |
| 22 | 2.85 | F 88% | 1.37 | 2.06 | 1.65 | 1.69 |
| 23 | 2.96 | F 84% | 0.13 | 0.69 | 1.44 | 0.75 |
| 24 | 3.01 | F 88% | 0.73 | 1.55 | 1.14 | 1.14 |
| 25 | 3.17 | F 81% | 0.10 | 0.39 | 0.48 | 0.32 |
| 26 | 3.29 | F 85% | 1.37 | 0.98 | 2.20 | 1.52 |
| 27 | 3.39 | F 79% | 2.11 | 0.77 | 1.77 | 1.55 |
| 28 | 3.49 | F 87% | −0.20 | 0.16 | 0.96 | 0.31 |
| 29 | 3.58 | F 81% | 0.11 | 0.40 | 0.81 | 0.44 |
| 30 | 3.65 | F 73% | 0.57 | 0.37 | 1.11 | 0.69 |
| 31 | 3.76 | F 89% | −0.31 | 0.42 | 0.68 | 0.26 |
| 32 | 3.85 | F 83% | 0.24 | 0.49 | 0.41 | 0.38 |
| 33 | 3.92 | F 79% | 0.79 | 1.08 | 0.95 | 0.94 |
| 34 | 4.05 | F 91% | −0.81 | −0.66 | 0.13 | −0.45 |
| 35 | 4.12 | F 89% | 0.16 | 0.97 | 1.17 | 0.77 |
| 36 | 4.24 | F 82% | 0.53 | 0.46 | 0.96 | 0.65 |
| 37 | 4.27 | F 79% | −0.67 | −0.49 | 0.23 | −0.31 |
| 38 | 4.35 | F 86% | 0.42 | 0.41 | 0.94 | 0.59 |
| 39 | 4.48 | F 84% | 0.05 | 0.72 | 0.22 | 0.33 |
| 40 | 4.65 | F 83% | 0.09 | 0.13 | 0.75 | 0.32 |
| 41 | 4.72 | F 72% | 0.73 | 0.69 | 0.01 | 0.47 |
| 42 | 4.77 | F 77% | 0.25 | −0.06 | −0.11 | 0.03 |
| 43 | 4.87 | F 86% | 0.23 | 0.89 | 0.21 | 0.44 |
| 44 | 4.95 | F 80% | 0.29 | 0.31 | 0.35 | 0.32 |
| 45 | 5.00 | F 78% | 0.53 | 0.65 | 1.11 | 0.76 |
| 46 | 5.12 | F 76% | 0.63 | 0.18 | 1.03 | 0.62 |
| 47 | 5.27 | F 72% | −0.11 | 0.75 | 0.48 | 0.37 |
| 48 | 5.33 | F 79% | 0.68 | 0.28 | 0.82 | 0.59 |
| 49 | 5.55 | F 81% | 0.12 | −0.04 | 0.32 | 0.13 |
| 50 | 5.61 | F 84% | 0.45 | 0.13 | 0.25 | 0.28 |
| 51 | 5.68 | F 85% | 0.42 | 0.44 | 0.43 | 0.43 |
| 52 | 5.73 | F 83% | 0.25 | 0.52 | 0.47 | 0.41 |
| 53 | 5.89 | F 76% | 0.65 | 0.84 | 0.35 | 0.61 |
| 54 | 5.92 | F 84% | 0.25 | 0.47 | 0.41 | 0.38 |
| 55 | 6.03 | F 84% | 0.69 | 0.14 | 0.40 | 0.41 |
| 56 | 6.13 | F 87% | 0.31 | 0.12 | 0.67 | 0.37 |
| 57 | 6.25 | F 80% | 0.27 | 0.16 | 0.70 | 0.38 |
| 58 | 6.34 | F 79% | 0.41 | 0.33 | 0.27 | 0.34 |
| 59 | 6.49 | F 89% | 0.51 | 0.28 | 0.24 | 0.34 |
| 60 | 6.51 | F 84% | 0.42 | 0.33 | 0.17 | 0.31 |
| 61 | 6.57 | F 91% | −0.08 | 0.31 | −0.20 | 0.01 |
| 62 | 6.66 | F 89% | 0.28 | 0.63 | 0.55 | 0.48 |
| 63 | 6.81 | F 89% | 0.38 | 0.18 | 0.01 | 0.19 |
| 64 | 6.89 | F 84% | 0.14 | 0.00 | 0.14 | 0.10 |
| 65 | 6.99 | F 79% | 0.40 | 0.26 | 0.26 | 0.31 |
| 66 | 7.08 | F 82% | 0.27 | −0.04 | 0.04 | 0.09 |
| 67 | 7.18 | F 76% | 0.33 | 0.05 | 0.14 | 0.17 |
| 68 | 7.22 | F 78% | 0.02 | 0.22 | 0.17 | 0.14 |
| 69 | 7.42 | F 77% | 0.29 | 0.44 | 0.35 | 0.36 |
| 70 | 7.55 | F 86% | 0.60 | 0.76 | 0.20 | 0.52 |
| 71 | 7.80 | F 78% | 0.37 | 0.01 | 0.51 | 0.29 |
| 72 | 7.95 | F 79% | 0.63 | 0.03 | 0.58 | 0.42 |
| 73 | 8.02 | F 78% | 0.64 | 0.44 | 0.41 | 0.50 |
| 74 | 8.20 | F 89% | 0.46 | 0.18 | 0.26 | 0.30 |
| 75 | 8.36 | F 86% | 0.75 | 0.46 | 0.21 | 0.47 |
| 76 | 8.42 | F 90% | 0.56 | 0.23 | 0.16 | 0.32 |
| 77 | 8.45 | F 91% | 0.92 | 0.41 | 0.60 | 0.64 |
| 78 | 8.57 | F 88% | 0.30 | 0.25 | 0.45 | 0.33 |
| 79 | 8.63 | F 86% | 0.62 | 0.15 | 0.20 | 0.32 |
| 80 | 8.71 | F 67% | 0.08 | −0.27 | 0.06 | −0.04 |
| 81 | 8.87 | F 88% | 0.71 | 0.27 | 0.23 | 0.41 |
| 82 | 8.90 | F 91% | 0.59 | 0.52 | 0.25 | 0.45 |
| 83 | 8.95 | F 76% | 0.56 | 0.14 | 0.24 | 0.31 |
| 84 | 9.03 | F 83% | 0.63 | 0.38 | 0.36 | 0.46 |
| 85 | 9.06 | F 84% | 0.48 | 0.11 | 0.18 | 0.26 |
| 86 | 9.18 | F 85% | 0.29 | 0.01 | 0.23 | 0.18 |
| 87 | 9.46 | F 71% | 0.66 | 0.36 | 0.14 | 0.39 |
| 88 | 9.48 | F 77% | 0.40 | 0.25 | 0.07 | 0.24 |
| 89 | 9.63 | F 70% | 0.58 | −0.11 | 0.14 | 0.20 |
| 90 | 9.70 | F 77% | 0.49 | 0.36 | 0.47 | 0.44 |
| 91 | 9.76 | F 76% | 0.26 | 0.23 | 0.73 | 0.40 |
| 92 | 9.80 | F 63% | 0.68 | 0.24 | 0.28 | 0.40 |
| 93 | 9.92 | F 80% | 0.25 | 0.22 | 0.25 | 0.24 |
| 94 | 10.09 | F 80% | 0.16 | −0.17 | 0.21 | 0.06 |
| 95 | 10.30 | F 54% | 0.10 | 2.16 | −0.13 | 0.71 |
| 96 | 10.39 | F 85% | 0.62 | −0.05 | −0.06 | 0.17 |
| 97 | 10.51 | F 62% | 0.36 | −0.08 | 0.36 | 0.21 |
| 98 | 10.71 | F 70% | 0.69 | 0.67 | 0.67 | 0.68 |
| 99 | 10.79 | F 61% | 0.39 | 0.60 | 0.04 | 0.34 |
| 100 | 11.24 | F 71% | 0.79 | −0.31 | 0.30 | 0.26 |
| 101 | 11.57 | F 67% | −0.25 | 2.24 | −0.68 | 0.44 |
| 102 | 12.36 | F 85% | 0.43 | 0.32 | 0.76 | 0.50 |
| 103 | 12.52 | F 92% | 0.47 | −0.23 | 0.06 | 0.10 |
| 104 | 13.11 | F 83% | 0.24 | 0.50 | 0.79 | 0.51 |
| 105 | 13.16 | F 84% | 0.33 | 0.57 | 0.87 | 0.59 |
| 106 | 13.95 | F 91% | 0.57 | 0.80 | 0.43 | 0.60 |
| 107 | 14.40 | F 94% | 0.68 | 0.31 | 0.53 | 0.51 |
| 108 | 14.50 | F 84% | 0.21 | 0.23 | 1.10 | 0.52 |
| 109 | 14.59 | F 96% | 0.11 | 0.33 | 0.45 | 0.29 |
| 110 | 14.67 | F 95% | 0.22 | 0.15 | 0.77 | 0.38 |
| 111 | 15.36 | F 71% | 0.41 | 0.36 | 0.30 | 0.36 |
| 112 | 15.51 | F 70% | 0.37 | 0.48 | 0.56 | 0.47 |
| 113 | 15.65 | F 70% | 0.27 | 0.74 | 0.21 | 0.41 |
| 114 | 15.93 | F 67% | 0.46 | 0.33 | 0.45 | 0.41 |
| 115 | 16.31 | F 92% | 0.60 | 0.44 | 0.19 | 0.41 |
| 116 | 16.69 | F 69% | 0.39 | 0.83 | 0.07 | 0.43 |
| 117 | 17.15 | F 79% | 0.18 | 0.85 | 0.14 | 0.39 |
| 118 | 17.27 | F 75% | 0.17 | 0.41 | 0.08 | 0.22 |
| 119 | 18.24 | F 78% | 0.19 | 0.17 | 0.20 | 0.18 |
| 120 | 18.50 | F 76% | 0.25 | 0.25 | 0.17 | 0.23 |
| 121 | 18.93 | F 82% | 0.09 | −0.57 | −0.01 | −0.16 |
| 122 | 19.36 | F 92% | 0.13 | −0.05 | 0.49 | 0.19 |
| 123 | 19.61 | F 86% | 0.44 | 0.36 | 0.21 | 0.34 |
| 124 | 20.02 | F 88% | 0.26 | 0.33 | 0.18 | 0.26 |
| 125 | 20.18 | F 87% | 0.05 | 0.20 | 0.15 | 0.13 |
| 126 | 20.38 | F 87% | 0.16 | 0.09 | 0.12 | 0.12 |
| 127 | 20.52 | F 92% | 0.15 | 0.10 | 0.06 | 0.10 |
| 128 | 20.75 | F 75% | 0.07 | −0.01 | 0.20 | 0.09 |
| 129 | 21.17 | F 85% | 0.25 | −0.08 | 0.06 | 0.08 |
| 130 | 21.69 | F 73% | 0.31 | 0.51 | −0.01 | 0.27 |
| 131 | 22.35 | F 78% | 0.05 | 0.22 | 0.05 | 0.11 |
| 132 | 22.72 | F 75% | 0.06 | −0.07 | 0.05 | 0.01 |
| 133 | 22.75 | F 66% | 0.01 | 0.01 | −0.13 | −0.04 |
| 134 | 23.21 | F 71% | 0.07 | 0.05 | 0.07 | 0.06 |
| 135 | 23.43 | F 72% | 0.06 | −0.02 | −0.05 | 0.00 |
| 136 | 23.63 | F 67% | −0.03 | 0.03 | −0.01 | 0.00 |
| 137 | 24.38 | F 68% | 0.11 | 0.06 | 0.03 | 0.07 |
| 138 | 25.08 | F 67% | −0.13 | 0.18 | 0.32 | 0.12 |

Over the whole mesh, with the branches numbered by frequency at each wave vector:

| Branch | Range (THz) | Mean γ | Its standard deviation | Heat capacity at 300 K (k) | Mostly |
| --- | --- | --- | --- | --- | --- |
| 1 | 0.13 to 1.09 | −1.71 | 2.08 | 0.999 | F 53% |
| 2 | 0.23 to 1.36 | 0.41 | 1.02 | 0.998 | F 54% |
| 3 | 0.33 to 1.49 | 0.91 | 0.94 | 0.997 | F 54% |
| 4 | 0.94 to 1.61 | 0.45 | 0.61 | 0.996 | F 55% |
| 5 | 1.07 to 1.69 | 0.43 | 0.52 | 0.996 | F 55% |
| 6 | 1.16 to 1.80 | 0.51 | 0.53 | 0.995 | F 56% |
| 7 | 1.28 to 1.89 | 0.51 | 0.46 | 0.994 | F 59% |
| 8 | 1.41 to 1.96 | 0.72 | 0.47 | 0.994 | F 61% |
| 9 | 1.48 to 2.08 | 0.76 | 0.49 | 0.993 | F 64% |
| 10 | 1.56 to 2.17 | 0.63 | 0.57 | 0.992 | F 70% |
| 11 | 1.71 to 2.23 | 0.61 | 0.50 | 0.992 | F 68% |
| 12 | 1.81 to 2.30 | 0.72 | 0.40 | 0.991 | F 70% |
| 13 | 1.90 to 2.36 | 0.82 | 0.38 | 0.990 | F 72% |
| 14 | 2.01 to 2.45 | 0.80 | 0.38 | 0.989 | F 73% |
| 15 | 2.07 to 2.59 | 0.83 | 0.45 | 0.988 | F 74% |
| 16 | 2.16 to 2.68 | 0.86 | 0.40 | 0.987 | F 75% |
| 17 | 2.34 to 2.77 | 0.76 | 0.36 | 0.986 | F 74% |
| 18 | 2.46 to 2.87 | 0.79 | 0.34 | 0.985 | F 76% |
| 19 | 2.57 to 2.93 | 0.81 | 0.32 | 0.984 | F 77% |
| 20 | 2.68 to 3.01 | 0.92 | 0.38 | 0.983 | F 78% |
| 21 | 2.78 to 3.06 | 0.81 | 0.36 | 0.982 | F 79% |
| 22 | 2.85 to 3.13 | 0.62 | 0.35 | 0.981 | F 82% |
| 23 | 2.93 to 3.21 | 0.50 | 0.32 | 0.980 | F 83% |
| 24 | 3.03 to 3.29 | 0.49 | 0.26 | 0.979 | F 82% |
| 25 | 3.16 to 3.36 | 0.54 | 0.25 | 0.977 | F 81% |
| 26 | 3.26 to 3.52 | 0.49 | 0.35 | 0.976 | F 82% |
| 27 | 3.34 to 3.64 | 0.62 | 0.42 | 0.974 | F 82% |
| 28 | 3.45 to 3.72 | 0.46 | 0.19 | 0.973 | F 82% |
| 29 | 3.56 to 3.78 | 0.43 | 0.25 | 0.972 | F 81% |
| 30 | 3.63 to 3.90 | 0.42 | 0.25 | 0.971 | F 81% |
| 31 | 3.70 to 3.99 | 0.26 | 0.24 | 0.969 | F 82% |
| 32 | 3.81 to 4.10 | 0.49 | 0.19 | 0.968 | F 82% |
| 33 | 3.89 to 4.15 | 0.58 | 0.15 | 0.966 | F 82% |
| 34 | 4.01 to 4.25 | 0.39 | 0.32 | 0.965 | F 82% |
| 35 | 4.06 to 4.29 | 0.44 | 0.20 | 0.964 | F 83% |
| 36 | 4.12 to 4.34 | 0.32 | 0.21 | 0.962 | F 84% |
| 37 | 4.24 to 4.40 | 0.34 | 0.16 | 0.961 | F 82% |
| 38 | 4.34 to 4.48 | 0.54 | 0.16 | 0.959 | F 80% |
| 39 | 4.44 to 4.55 | 0.51 | 0.19 | 0.958 | F 80% |
| 40 | 4.52 to 4.67 | 0.40 | 0.16 | 0.956 | F 81% |
| 41 | 4.63 to 4.78 | 0.51 | 0.20 | 0.954 | F 80% |
| 42 | 4.71 to 4.82 | 0.62 | 0.23 | 0.953 | F 81% |
| 43 | 4.77 to 4.92 | 0.59 | 0.16 | 0.951 | F 84% |
| 44 | 4.90 to 5.04 | 0.41 | 0.15 | 0.949 | F 82% |
| 45 | 4.98 to 5.14 | 0.55 | 0.14 | 0.947 | F 80% |
| 46 | 5.09 to 5.22 | 0.47 | 0.14 | 0.945 | F 79% |
| 47 | 5.19 to 5.33 | 0.46 | 0.20 | 0.943 | F 79% |
| 48 | 5.31 to 5.51 | 0.40 | 0.14 | 0.940 | F 82% |
| 49 | 5.41 to 5.58 | 0.34 | 0.15 | 0.938 | F 83% |
| 50 | 5.52 to 5.65 | 0.28 | 0.09 | 0.936 | F 81% |
| 51 | 5.60 to 5.76 | 0.36 | 0.11 | 0.934 | F 84% |
| 52 | 5.69 to 5.85 | 0.37 | 0.14 | 0.932 | F 82% |
| 53 | 5.78 to 5.92 | 0.44 | 0.10 | 0.930 | F 81% |
| 54 | 5.89 to 6.00 | 0.39 | 0.12 | 0.928 | F 81% |
| 55 | 5.98 to 6.12 | 0.42 | 0.13 | 0.926 | F 82% |
| 56 | 6.04 to 6.24 | 0.48 | 0.14 | 0.924 | F 83% |
| 57 | 6.15 to 6.34 | 0.40 | 0.10 | 0.920 | F 83% |
| 58 | 6.28 to 6.48 | 0.32 | 0.09 | 0.917 | F 84% |
| 59 | 6.34 to 6.55 | 0.31 | 0.10 | 0.915 | F 86% |
| 60 | 6.49 to 6.64 | 0.25 | 0.09 | 0.913 | F 86% |
| 61 | 6.55 to 6.71 | 0.21 | 0.09 | 0.911 | F 87% |
| 62 | 6.65 to 6.77 | 0.24 | 0.11 | 0.909 | F 87% |
| 63 | 6.71 to 6.91 | 0.16 | 0.09 | 0.907 | F 87% |
| 64 | 6.76 to 7.01 | 0.15 | 0.10 | 0.905 | F 84% |
| 65 | 6.85 to 7.08 | 0.11 | 0.17 | 0.903 | F 84% |
| 66 | 7.00 to 7.21 | 0.31 | 0.13 | 0.899 | F 83% |
| 67 | 7.16 to 7.32 | 0.33 | 0.14 | 0.895 | F 83% |
| 68 | 7.22 to 7.40 | 0.38 | 0.10 | 0.893 | F 78% |
| 69 | 7.36 to 7.59 | 0.34 | 0.14 | 0.889 | F 80% |
| 70 | 7.47 to 7.77 | 0.36 | 0.13 | 0.885 | F 82% |
| 71 | 7.62 to 7.92 | 0.34 | 0.10 | 0.881 | F 81% |
| 72 | 7.74 to 8.02 | 0.33 | 0.09 | 0.878 | F 79% |
| 73 | 7.84 to 8.12 | 0.48 | 0.12 | 0.874 | F 83% |
| 74 | 8.02 to 8.23 | 0.41 | 0.06 | 0.871 | F 87% |
| 75 | 8.06 to 8.41 | 0.40 | 0.10 | 0.868 | F 86% |
| 76 | 8.13 to 8.45 | 0.41 | 0.11 | 0.865 | F 87% |
| 77 | 8.19 to 8.52 | 0.42 | 0.11 | 0.863 | F 87% |
| 78 | 8.39 to 8.58 | 0.39 | 0.12 | 0.860 | F 84% |
| 79 | 8.47 to 8.68 | 0.41 | 0.10 | 0.857 | F 86% |
| 80 | 8.53 to 8.74 | 0.38 | 0.12 | 0.855 | F 86% |
| 81 | 8.65 to 8.88 | 0.37 | 0.07 | 0.852 | F 83% |
| 82 | 8.76 to 8.92 | 0.35 | 0.08 | 0.848 | F 82% |
| 83 | 8.87 to 9.04 | 0.32 | 0.05 | 0.845 | F 81% |
| 84 | 8.92 to 9.10 | 0.30 | 0.08 | 0.843 | F 83% |
| 85 | 9.07 to 9.20 | 0.29 | 0.05 | 0.840 | F 82% |
| 86 | 9.17 to 9.38 | 0.25 | 0.11 | 0.835 | F 80% |
| 87 | 9.31 to 9.47 | 0.31 | 0.12 | 0.831 | F 79% |
| 88 | 9.40 to 9.59 | 0.26 | 0.09 | 0.828 | F 77% |
| 89 | 9.54 to 9.67 | 0.26 | 0.08 | 0.824 | F 75% |
| 90 | 9.63 to 9.78 | 0.25 | 0.09 | 0.821 | F 76% |
| 91 | 9.71 to 9.89 | 0.33 | 0.07 | 0.818 | F 76% |
| 92 | 9.80 to 9.99 | 0.37 | 0.10 | 0.815 | F 77% |
| 93 | 9.90 to 10.18 | 0.33 | 0.10 | 0.810 | F 76% |
| 94 | 10.02 to 10.29 | 0.24 | 0.15 | 0.806 | F 73% |
| 95 | 10.11 to 10.42 | 0.36 | 0.19 | 0.802 | F 67% |
| 96 | 10.38 to 10.56 | 0.25 | 0.10 | 0.796 | F 76% |
| 97 | 10.50 to 10.73 | 0.33 | 0.09 | 0.792 | F 69% |
| 98 | 10.59 to 10.78 | 0.35 | 0.11 | 0.788 | F 68% |
| 99 | 10.74 to 10.98 | 0.32 | 0.11 | 0.783 | F 67% |
| 100 | 11.24 to 11.33 | 0.22 | 0.02 | 0.768 | F 68% |
| 101 | 11.56 to 12.01 | 0.63 | 0.09 | 0.749 | F 61% |
| 102 | 12.37 to 12.67 | 0.44 | 0.07 | 0.724 | F 76% |
| 103 | 12.51 to 12.94 | 0.26 | 0.08 | 0.714 | F 91% |
| 104 | 13.02 to 13.63 | 0.56 | 0.10 | 0.693 | F 89% |
| 105 | 13.16 to 13.87 | 0.52 | 0.13 | 0.686 | F 89% |
| 106 | 13.91 to 14.20 | 0.54 | 0.05 | 0.670 | F 87% |
| 107 | 14.37 to 14.48 | 0.53 | 0.02 | 0.653 | F 86% |
| 108 | 14.52 to 14.81 | 0.43 | 0.05 | 0.644 | F 90% |
| 109 | 14.61 to 14.96 | 0.33 | 0.05 | 0.640 | F 92% |
| 110 | 14.67 to 15.17 | 0.42 | 0.03 | 0.633 | F 86% |
| 111 | 15.27 to 15.62 | 0.45 | 0.06 | 0.616 | F 71% |
| 112 | 15.52 to 15.88 | 0.39 | 0.05 | 0.608 | F 71% |
| 113 | 15.63 to 16.22 | 0.42 | 0.04 | 0.596 | F 74% |
| 114 | 15.92 to 16.41 | 0.41 | 0.03 | 0.588 | F 78% |
| 115 | 16.26 to 16.73 | 0.43 | 0.04 | 0.579 | F 78% |
| 116 | 16.68 to 17.28 | 0.31 | 0.06 | 0.557 | F 78% |
| 117 | 17.09 to 17.51 | 0.32 | 0.06 | 0.547 | F 73% |
| 118 | 17.40 to 18.07 | 0.23 | 0.03 | 0.531 | F 74% |
| 119 | 18.01 to 18.40 | 0.18 | 0.04 | 0.516 | F 76% |
| 120 | 18.31 to 19.01 | 0.02 | 0.10 | 0.499 | F 81% |
| 121 | 18.81 to 19.35 | 0.07 | 0.11 | 0.487 | F 84% |
| 122 | 18.94 to 19.61 | 0.20 | 0.06 | 0.479 | F 86% |
| 123 | 19.20 to 19.87 | 0.29 | 0.05 | 0.470 | F 87% |
| 124 | 19.38 to 20.20 | 0.22 | 0.06 | 0.461 | F 86% |
| 125 | 19.84 to 20.44 | 0.13 | 0.06 | 0.452 | F 87% |
| 126 | 20.07 to 20.55 | 0.08 | 0.05 | 0.443 | F 89% |
| 127 | 20.48 to 20.73 | 0.09 | 0.03 | 0.436 | F 92% |
| 128 | 20.77 to 21.23 | 0.13 | 0.03 | 0.419 | F 77% |
| 129 | 21.13 to 21.41 | 0.15 | 0.04 | 0.413 | F 81% |
| 130 | 21.29 to 21.67 | 0.19 | 0.05 | 0.406 | F 77% |
| 131 | 22.33 to 22.46 | 0.11 | 0.01 | 0.379 | F 78% |
| 132 | 22.70 to 22.98 | −0.01 | 0.02 | 0.365 | F 72% |
| 133 | 22.77 to 23.25 | 0.01 | 0.03 | 0.358 | F 72% |
| 134 | 23.02 to 23.49 | 0.03 | 0.02 | 0.351 | F 71% |
| 135 | 23.44 to 23.95 | 0.01 | 0.02 | 0.341 | F 68% |
| 136 | 23.66 to 24.15 | 0.03 | 0.01 | 0.333 | F 67% |
| 137 | 24.26 to 24.61 | 0.07 | 0.01 | 0.320 | F 65% |
| 138 | 24.78 to 25.18 | 0.11 | 0.01 | 0.305 | F 68% |

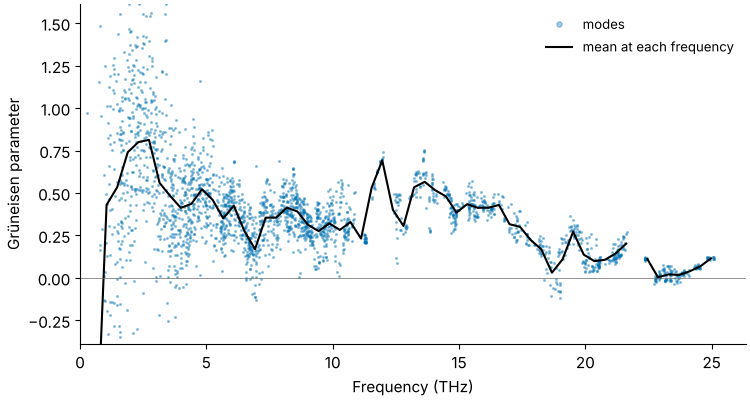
The volume Grüneisen parameters of 2,500 modes of F2 picked at random from the mesh, of which 31 lie outside the plot. A positive one softens as the crystal swells. Modes with a negative one hold 4.0% of the heat capacity at 300 K.

#### Expansion to first order

Warming at a fixed cell builds up a thermal pressure, positive in compression, whose slope with temperature is Σ c·γᵢ/V over the modes, where c is a mode's heat capacity. Letting the cell yield turns that into α = S·Σ c·γ/V. At 300 K, Cv = 2.4259 k per atom and V = 14.772 Å³ per atom, so Cv/V = 2.2672 MPa/K.

| Direction | γ, weighted by heat capacity | Thermal pressure's slope (MPa/K) | α (10⁻⁶/K) |
| --- | --- | --- | --- |
| xx | 0.442 | 1.003 | 13.89 |
| yy | 0.314 | 0.712 | 8.63 |
| zz | 0.458 | 1.038 | 24.19 |
| yz | 0.078 | 0.178 | 3.58 |
| xz | −0.045 | −0.101 | −13.63 |
| xy | −0.049 | −0.111 | −10.06 |

The first three add up to a volume coefficient of 46.7×10⁻⁶/K, and the shears are engineering strains. The tensor's principal values are 5.3, 13.0, 28.4×10⁻⁶/K. Zero-point motion alone swells the static cell by 0.95% in volume. The heat capacity at constant pressure adds T·V·α·C·α, which is 0.0155 k per atom at 300 K.

| T (K) | γ = αBV/Cv | α along a (10⁻⁶/K) | along b | along c | α volume | Volume over the static one (%) | Cp (J/(K mol of atoms)) |
| --- | --- | --- | --- | --- | --- | --- | --- |
| 30 | 0.300 | 0.93 | −4.16 | 5.16 | 4.50 | 0.954 | 2.215 |
| 40 | 0.365 | 1.71 | −4.32 | 7.92 | 8.58 | 0.960 | 3.481 |
| 50 | 0.386 | 2.56 | −4.07 | 10.23 | 12.43 | 0.971 | 4.765 |
| 75 | 0.390 | 4.76 | −2.61 | 14.30 | 20.56 | 1.013 | 7.805 |
| 100 | 0.382 | 6.77 | −0.86 | 16.84 | 26.83 | 1.072 | 10.407 |
| 125 | 0.374 | 8.43 | 0.76 | 18.55 | 31.69 | 1.146 | 12.547 |
| 150 | 0.368 | 9.76 | 2.15 | 19.79 | 35.49 | 1.230 | 14.310 |
| 200 | 0.357 | 11.66 | 4.23 | 21.47 | 40.90 | 1.422 | 17.005 |
| 250 | 0.349 | 12.88 | 5.61 | 22.53 | 44.38 | 1.636 | 18.918 |
| 300 | 0.342 | 13.69 | 6.54 | 23.23 | 46.71 | 1.864 | 20.299 |
| 350 | 0.338 | 14.24 | 7.18 | 23.71 | 48.30 | 2.101 | 21.311 |
| 400 | 0.334 | 14.63 | 7.63 | 24.05 | 49.44 | 2.346 | 22.066 |
| 450 | 0.331 | 14.91 | 7.96 | 24.30 | 50.27 | 2.595 | 22.642 |
| 500 | 0.329 | 15.12 | 8.21 | 24.48 | 50.89 | 2.848 | 23.089 |
| 600 | 0.326 | 15.41 | 8.54 | 24.74 | 51.73 | 3.362 | 23.731 |
| 700 | 0.325 | 15.59 | 8.75 | 24.90 | 52.27 | 3.882 | 24.164 |
| 800 | 0.323 | 15.71 | 8.89 | 25.01 | 52.62 | 4.406 | 24.475 |
| 900 | 0.323 | 15.80 | 8.99 | 25.08 | 52.87 | 4.934 | 24.711 |
| 1000 | 0.322 | 15.86 | 9.06 | 25.14 | 53.05 | 5.464 | 24.899 |

Under 30 K the mesh is too coarse for the few modes that count.

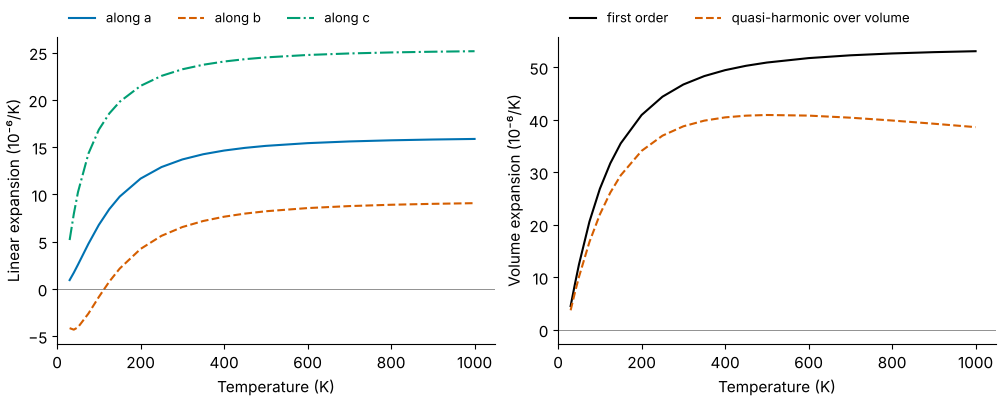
The coefficients of thermal expansion of F2, along the conventional cell's axes to first order (left) and of its volume (right). The quasi-harmonic curve ends where its least free energy leaves the volumes in the fit, or at 1,000 K.

#### The quasi-harmonic approximation over volume

At each of these volumes the cell's shape and the atoms were relaxed in the static potential, and the phonons were calculated again. Energies are in meV per atom, the static one being measured from the static minimum.

| Change (%) | Volume (Å³/atom) | Static energy | Static pressure (GPa) | Lowest mode (THz) | Mean (THz) | Phonons' free energy at 0 K | 300 K | 600 K | 900 K | In the fit |
| --- | --- | --- | --- | --- | --- | --- | --- | --- | --- | --- |
| −3.5 | 14.255 | 0.85 | 0.498 | 0.11i | 9.289 | 57.63 | 19.45 | −83.28 | −223.54 | no |
| −2.0 | 14.477 | 0.29 | 0.308 | 0.03i | 9.259 | 57.44 | 19.04 | −84.04 | −224.67 | no |
| −1.0 | 14.625 | 0.07 | 0.161 | 0.03i | 9.238 | 57.31 | 18.75 | −84.56 | −225.43 | no |
| 0.0 | 14.772 | 0.00 | 0.000 | 0.15 | 9.215 | 57.16 | 18.47 | −85.08 | −226.20 | yes |
| 1.0 | 14.920 | 0.08 | −0.171 | 0.11 | 9.191 | 57.01 | 18.17 | −85.62 | −226.99 | yes |
| 2.0 | 15.068 | 0.32 | −0.348 | 0.16 | 9.166 | 56.86 | 17.88 | −86.14 | −227.75 | yes |
| 3.5 | 15.290 | 0.99 | −0.624 | 0.18 | 9.128 | 56.62 | 17.44 | −86.92 | −228.89 | yes |
| 5.0 | 15.511 | 2.05 | −0.908 | 0.18 | 9.089 | 56.38 | 16.98 | −87.74 | −230.09 | yes |
| 7.0 | 15.807 | 4.06 | −1.270 | 0.18 | 9.044 | 56.10 | 16.57 | −88.43 | −231.09 | yes |
| 9.5 | 16.176 | 7.47 | −1.665 | 0.14 | 8.988 | 55.75 | 15.84 | −89.73 | −233.00 | yes |

Modes that are imaginary or under 0.1 THz are left out of the sums, and take their entropy with them. So the fit uses the longest run of volumes round the static one in which a real lowest mode keeps a third of its frequency, the share that is left out changes by under 0.05%, the cell relaxed, and the results lie on smooth curves.

The static energy is fitted by a third-order Birch–Murnaghan curve, which gives the calculated pressures within 0.04 GPa, and the phonons' free energy by a parabola, which misses it at 300 K by at most 0.070 meV per atom. Their sum F is least at the equilibrium volume. There B = V·∂²F/∂V², α = (∂s/∂V)/B with s the entropy, and Cp = Cv + T·V·B·α².

| T (K) | Volume (Å³/atom) | B (GPa) | α volume (10⁻⁶/K) | The same to first order | Cp (J/(K mol of atoms)) |
| --- | --- | --- | --- | --- | --- |
| 0 | 14.9248 | 19.1 | 0.0 | 0.0 | 0.000 |
| 50 | 14.9269 | 19.0 | 10.1 | 12.4 | 4.791 |
| 75 | 14.9318 | 19.1 | 16.7 | 20.6 | 7.834 |
| 100 | 14.9391 | 19.1 | 21.9 | 26.8 | 10.434 |
| 125 | 14.9483 | 19.1 | 26.1 | 31.7 | 12.572 |
| 150 | 14.9584 | 19.2 | 29.4 | 35.5 | 14.330 |
| 200 | 14.9826 | 19.3 | 34.1 | 40.9 | 17.015 |
| 250 | 15.0093 | 19.4 | 37.0 | 44.4 | 18.916 |
| 300 | 15.0377 | 19.5 | 38.7 | 46.7 | 20.283 |
| 350 | 15.0672 | 19.6 | 39.8 | 48.3 | 21.280 |
| 400 | 15.0977 | 19.8 | 40.4 | 49.4 | 22.021 |
| 450 | 15.1283 | 19.9 | 40.8 | 50.3 | 22.583 |
| 500 | 15.1591 | 20.0 | 40.9 | 50.9 | 23.016 |
| 600 | 15.2212 | 20.3 | 40.8 | 51.7 | 23.628 |
| 700 | 15.2833 | 20.5 | 40.4 | 52.3 | 24.030 |
| 800 | 15.3447 | 20.7 | 39.8 | 52.6 | 24.310 |
| 900 | 15.4054 | 21.0 | 39.2 | 52.9 | 24.513 |
| 1000 | 15.4654 | 21.2 | 38.6 | 53.0 | 24.667 |

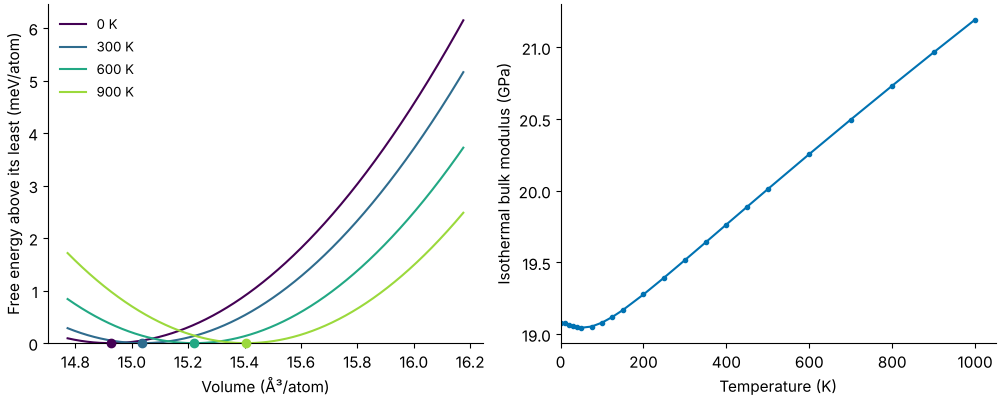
The fitted quasi-harmonic free energy of F2 against volume, each curve measured from its own lowest value, with a dot on each minimum that lies inside the range (left). The bulk modulus is the curvature at the minimum (right).

#### Error bars

The first-order calculation was repeated with a supercell of 1196 atoms, a mesh of 8×4×4 and strains of ±1.0%. Its lowest mode is 0.38i THz. At 300 K the two runs give the following.

| Run | α along a (10⁻⁶/K) | along b | along c | α volume | γ = αBV/Cv | Static B (GPa) | Cp (J/(K mol of atoms)) | Entropy (J/(K mol of atoms)) |
| --- | --- | --- | --- | --- | --- | --- | --- | --- |
| Main | 13.69 | 6.54 | 23.23 | 46.71 | 0.34 | 16.62 | 20.30 | 24.97 |
| Repeated | 12.86 | 6.15 | 25.20 | 48.61 | 0.35 | 16.55 | 20.30 | 24.96 |

The fit over volume was repeated without an outer volume.

| Fit | B (GPa) | α volume (10⁻⁶/K) |
| --- | --- | --- |
| All volumes | 19.52 | 38.74 |
| Without the smallest | 20.09 | 36.74 |
| Without the largest | 20.07 | 39.93 |

| Value | Source | Arithmetic | Change |
| --- | --- | --- | --- |
| Volume expansion, first order (10⁻⁶/K) | supercell, mesh and strain | 48.61 − 46.71 | 1.90 |
| Volume expansion, first order (10⁻⁶/K) | the two theories | 38.74 − 46.71 | −7.97 |
| Volume expansion, quasi-harmonic over volume (10⁻⁶/K) | the two theories | 46.71 − 38.74 | 7.97 |
| Volume expansion, quasi-harmonic over volume (10⁻⁶/K) | the fit's range | 36.74 − 38.74 | −2.00 |
| Grüneisen parameter, αBV/Cv | supercell, mesh and strain | 0.35 − 0.34 | 0.01 |
| Grüneisen parameter, αBV/Cv | the two theories | −7.97 × 0.0073, which is BV/Cv in 10⁶ K | −0.06 |
| Cp (J/(K mol of atoms)) | supercell, mesh and strain | 20.30 − 20.30 | 0.00 |
| Cp (J/(K mol of atoms)) | the expansion's bar | 2 × 8.19/46.71 × 0.13, which is Cp − Cv | 0.05 |
| Vibrational entropy (J/(K mol of atoms)) | supercell, mesh and strain | 24.96 − 24.97 | −0.01 |
| Static bulk modulus (GPa) | supercell, mesh and strain | 16.55 − 16.62 | −0.07 |
| Bulk modulus, quasi-harmonic over volume (GPa) | the fit's range | 20.09 − 19.52 | 0.57 |

A value's bar is the root of the sum of the squares of its changes, and at least one in the last place that is printed.

### The polymorph's values

| At 300 K | Value | Error bar | The bar covers |
| --- | --- | --- | --- |
| Volume expansion, first order (10⁻⁶/K) | 46.7 | ±8.2 | supercell, mesh and strain; the two theories |
| Volume expansion, quasi-harmonic over volume (10⁻⁶/K) | 38.7 | ±8.2 | the two theories; the fit's range |
| Grüneisen parameter, αBV/Cv | 0.34 | ±0.06 | supercell, mesh and strain; the two theories |
| Cp (J/(K mol of atoms)) | 20.30 | ±0.05 | supercell, mesh and strain; the expansion's bar |
| Vibrational entropy (J/(K mol of atoms)) | 24.97 | ±0.01 | supercell, mesh and strain |
| Static bulk modulus (GPa) | 16.6 | ±0.1 | supercell, mesh and strain |
| Bulk modulus, quasi-harmonic over volume (GPa) | 19.5 | ±0.6 | the fit's range |
| Cp (J/(g K)) | 0.614 | ±0.002 | supercell, mesh and strain; the expansion's bar |
| Debye temperature of the hot limit, from the mean square frequency (K) | 696 | not calculated | nothing |

The linear expansion of F2 at 300 K, to first order and in 10⁻⁶/K, is:

| Run | Along a | Along b | Along c | Least principal value | Middle | Greatest |
| --- | --- | --- | --- | --- | --- | --- |
| Main | 13.7 | 6.5 | 23.2 | 5.3 | 13.0 | 28.4 |
| Repeated with other settings | 12.9 | 6.1 | 25.2 | 3.2 | 15.2 | 30.2 |

As a test, six supercells were drawn from the harmonic phonons' own distribution of displacements, with zero-point motion. This is the rms force that the harmonic constants miss in them, as a share of the whole, at the first of 100, 300 and 600 K where it passes 40%. The test's supercell is smaller than the phonons', and has harmonic constants of its own. A large share need not shift an element's mean frequency much.

| T (K) | All atoms of F2 | F | Ti | Co | Sb | Yb | Au |
| --- | --- | --- | --- | --- | --- | --- | --- |
| 600 | 73% | 72% | 45% | 46% | 42% | 97% | 47% |

No bar covers anharmonicity beyond the quasi-harmonic level or the functional's error. For these phonons DFT's structure of F2 was relaxed afresh in the learned potential, which changed it by 3.1% in volume and up to 0.32 Å in an atom's place. The phonons are those of the result, which can differ from the search's structure too. With the force constants interpolated between the supercell's own wave vectors, F2 has imaginary modes down to 0.13i THz, which are left out of any sum that meets them. At q = (0, 0, 1/6) in the conventional cell's reciprocal axes, interpolation gives 0.13i THz, and a supercell that holds that wave vector gives 0.20 THz. So that mode is an artefact of the interpolation. The potential has no spins, so magnetic order, its heat capacity and its coupling to the lattice are left out. In F2 73% of the rms force at 600 K isn't harmonic, so its values at that temperature and above are rough. No separate long-range electric term is added to the phonons, so the splitting of longitudinal from transverse optical modes is missing at Γ and rough near it. Values above room temperature assume that the phase survives.

The quasi-harmonic bulk modulus rises on warming here, which is suspect. The scan over volume keeps the shape of least static energy at each volume, and not that of least free energy. In another structure, where that was tested by freeing all six strains, it had left the expansion above 300 K too low. So the quasi-harmonic values are rough, most of all when hot.

## Thermal conductivity of the lattice of polymorph F2

The phonons here are calculated in the learned interatomic potential that was used for the structure search.

Phonons carry heat in two ways. Each mode travels as a particle until it is scattered, which gives κ = Σ c·v·v·τ/V from its heat capacity c, group velocity v and lifetime τ. Where branches lie closer together than their widths, heat also passes between them like a wave. That second part, the coherence, comes from the terms of the Green–Kubo formula that join two different branches at one wave vector, each weighted by a Lorentzian of their difference in frequency with the sum of their widths. It is negligible in simple crystals, but its share grows with temperature, and it can dominate in large or soft cells. Both need the modes' widths, and so the cubic part of the energy.

Polymorph F2's values are those of ordering F2-1 (P1, 46 atoms) alone. It stands for 100% of the weight at 300 K, which is its own and that of any other orderings that weren't calculated and are assigned to it. It is periodic, so disorder among the sites isn't included.

### Polymorph F2

The structure (46 atoms in the primitive cell) is at rest in the potential, and its harmonic constants come from a supercell of 2990 atoms.

#### How anharmonic it is

Six supercells were drawn at each temperature from the harmonic phonons' own distribution of displacements, with zero-point motion and without modes under 0.3 THz. The measure is the rms of the force that the harmonic constants miss, over the rms of the whole force. The test's supercell is smaller than the phonons', and has harmonic constants of its own. Perturbation theory is taken here to be rough where that passes 0.4.

| T (K) | All atoms | F | Ti | Co | Sb | Yb | Au |
| --- | --- | --- | --- | --- | --- | --- | --- |
| 100 | 0.214 | 0.214 | 0.212 | 0.254 | 0.210 | 0.232 | 0.251 |
| 300 | 0.338 | 0.355 | 0.319 | 0.355 | 0.273 | 0.303 | 0.399 |
| 600 | 0.730 | 0.721 | 0.448 | 0.458 | 0.421 | 0.965 | 0.469 |

#### Third-order force constants

Each atom of the primitive cell was moved by ±0.03 Å along each axis, together with each atom within 5.41 Å of it, in a supercell of 138 atoms. That took 77,184 supercells. From the force F on a third atom, Φ = −[F(+,+) − F(+,−) − F(−,+) + F(−,−)]/(4h²), where h is the step. The constants were kept for the 48,834 ordered sets of three atoms, the first in the primitive cell, that all lie within that range of one another. They should not depend on the order of the three, and averaging over the orders changed them by 0.44%. They should also sum to zero over any one atom, since moving the whole crystal costs nothing. The cut-off breaks that rule slightly, and restoring it changed them by 1.03%.

#### Widths

A mode decays into two others, or merges with one, at a rate given by the golden rule, and its width is that rate over 2π. The sum runs over a mesh of 96 wave vectors, of which 50 are distinct, with tetrahedra for the conservation of energy. Natural isotopes add a width that doesn't depend on temperature. Widths here are full widths in THz, and a lifetime is τ = 1/(2π × width). These are the optical modes at Γ. The rule fails for a mode that is wider than its frequency, and overstates the isotopes' width in a flat branch. No separate long-range electric term is added to the phonons, so the splitting of longitudinal from transverse optical modes is missing at Γ and rough near it.

| Mode | THz | Width at 100 K | 300 K | 600 K | From isotopes | Lifetime at 300 K (ps) |
| --- | --- | --- | --- | --- | --- | --- |
| 4 | 0.98 | 0.0252 | 0.0835 | 0.1691 | 0.0000 | 1.91 |
| 5 | 1.15 | 0.0353 | 0.1197 | 0.2435 | 0.0000 | 1.33 |
| 6 | 1.30 | 0.0405 | 0.1398 | 0.2845 | 0.0000 | 1.14 |
| 7 | 1.39 | 0.0470 | 0.1611 | 0.3274 | 0.0000 | 0.988 |
| 8 | 1.43 | 0.0530 | 0.1822 | 0.3706 | 0.0000 | 0.873 |
| 9 | 1.56 | 0.0366 | 0.1252 | 0.2545 | 0.0000 | 1.27 |
| 10 | 1.68 | 0.0434 | 0.1461 | 0.2968 | 0.0000 | 1.09 |
| 11 | 1.73 | 0.0425 | 0.1446 | 0.2940 | 0.0000 | 1.10 |
| 12 | 1.92 | 0.0422 | 0.1460 | 0.2976 | 0.0000 | 1.09 |
| 13 | 1.97 | 0.0451 | 0.1578 | 0.3222 | 0.0000 | 1.01 |
| 14 | 2.08 | 0.0486 | 0.1675 | 0.3413 | 0.0000 | 0.950 |
| 15 | 2.11 | 0.0419 | 0.1438 | 0.2929 | 0.0000 | 1.11 |
| 16 | 2.16 | 0.0394 | 0.1336 | 0.2718 | 0.0000 | 1.19 |
| 17 | 2.31 | 0.0450 | 0.1587 | 0.3246 | 0.0000 | 1.00 |
| 18 | 2.57 | 0.0641 | 0.2123 | 0.4306 | 0.0000 | 0.750 |
| 19 | 2.61 | 0.0529 | 0.1820 | 0.3716 | 0.0000 | 0.874 |
| 20 | 2.69 | 0.0530 | 0.1803 | 0.3674 | 0.0000 | 0.883 |
| 21 | 2.82 | 0.0661 | 0.2220 | 0.4512 | 0.0000 | 0.717 |
| 22 | 2.85 | 0.0635 | 0.2176 | 0.4436 | 0.0000 | 0.731 |
| 23 | 2.96 | 0.0609 | 0.2162 | 0.4425 | 0.0000 | 0.736 |
| 24 | 3.01 | 0.0853 | 0.2837 | 0.5763 | 0.0000 | 0.561 |
| 25 | 3.17 | 0.0557 | 0.1955 | 0.4007 | 0.0000 | 0.814 |
| 26 | 3.29 | 0.0865 | 0.2886 | 0.5871 | 0.0000 | 0.551 |
| 27 | 3.39 | 0.0735 | 0.2518 | 0.5157 | 0.0001 | 0.632 |
| 28 | 3.49 | 0.0532 | 0.1914 | 0.3933 | 0.0000 | 0.831 |
| 29 | 3.58 | 0.0857 | 0.2840 | 0.5772 | 0.0001 | 0.560 |
| 30 | 3.65 | 0.0605 | 0.2132 | 0.4385 | 0.0004 | 0.745 |
| 31 | 3.76 | 0.0647 | 0.2296 | 0.4718 | 0.0000 | 0.693 |
| 32 | 3.85 | 0.0655 | 0.2284 | 0.4690 | 0.0001 | 0.697 |
| 33 | 3.92 | 0.0702 | 0.2424 | 0.4963 | 0.0001 | 0.656 |
| 34 | 4.05 | 0.0745 | 0.2603 | 0.5339 | 0.0001 | 0.611 |
| 35 | 4.12 | 0.0950 | 0.3130 | 0.6361 | 0.0000 | 0.508 |
| 36 | 4.24 | 0.0882 | 0.3121 | 0.6429 | 0.0001 | 0.510 |
| 37 | 4.27 | 0.0675 | 0.2357 | 0.4845 | 0.0001 | 0.675 |
| 38 | 4.35 | 0.0795 | 0.2686 | 0.5487 | 0.0001 | 0.593 |
| 39 | 4.48 | 0.0825 | 0.2772 | 0.5668 | 0.0002 | 0.574 |
| 40 | 4.65 | 0.0975 | 0.3165 | 0.6451 | 0.0000 | 0.503 |
| 41 | 4.72 | 0.0768 | 0.2685 | 0.5530 | 0.0003 | 0.592 |
| 42 | 4.77 | 0.0820 | 0.2802 | 0.5751 | 0.0003 | 0.567 |
| 43 | 4.87 | 0.0885 | 0.3020 | 0.6185 | 0.0001 | 0.527 |
| 44 | 4.95 | 0.0872 | 0.2959 | 0.6076 | 0.0001 | 0.538 |
| 45 | 5.00 | 0.1057 | 0.3642 | 0.7475 | 0.0000 | 0.437 |
| 46 | 5.12 | 0.0744 | 0.2564 | 0.5289 | 0.0001 | 0.620 |
| 47 | 5.27 | 0.0885 | 0.3029 | 0.6240 | 0.0003 | 0.525 |
| 48 | 5.33 | 0.1036 | 0.3427 | 0.7007 | 0.0000 | 0.464 |
| 49 | 5.55 | 0.0955 | 0.3098 | 0.6325 | 0.0001 | 0.514 |
| 50 | 5.61 | 0.0729 | 0.2533 | 0.5217 | 0.0003 | 0.628 |
| 51 | 5.68 | 0.0939 | 0.3099 | 0.6353 | 0.0002 | 0.513 |
| 52 | 5.73 | 0.1146 | 0.3690 | 0.7521 | 0.0000 | 0.431 |
| 53 | 5.89 | 0.0842 | 0.2917 | 0.6023 | 0.0002 | 0.545 |
| 54 | 5.92 | 0.0961 | 0.3041 | 0.6183 | 0.0001 | 0.523 |
| 55 | 6.03 | 0.1142 | 0.3594 | 0.7314 | 0.0001 | 0.443 |
| 56 | 6.13 | 0.0978 | 0.3072 | 0.6249 | 0.0001 | 0.518 |
| 57 | 6.25 | 0.1111 | 0.3502 | 0.7125 | 0.0001 | 0.454 |
| 58 | 6.34 | 0.1023 | 0.3279 | 0.6710 | 0.0000 | 0.485 |
| 59 | 6.49 | 0.0974 | 0.3198 | 0.6557 | 0.0001 | 0.497 |
| 60 | 6.51 | 0.1024 | 0.3217 | 0.6547 | 0.0001 | 0.495 |
| 61 | 6.57 | 0.1421 | 0.4304 | 0.8683 | 0.0001 | 0.370 |
| 62 | 6.66 | 0.1015 | 0.3125 | 0.6335 | 0.0001 | 0.509 |
| 63 | 6.81 | 0.0966 | 0.2980 | 0.6043 | 0.0002 | 0.534 |
| 64 | 6.89 | 0.0990 | 0.3045 | 0.6191 | 0.0002 | 0.522 |
| 65 | 6.99 | 0.0892 | 0.2752 | 0.5597 | 0.0004 | 0.577 |
| 66 | 7.08 | 0.0913 | 0.2787 | 0.5652 | 0.0001 | 0.571 |
| 67 | 7.18 | 0.1013 | 0.3134 | 0.6356 | 0.0001 | 0.508 |
| 68 | 7.22 | 0.0966 | 0.3025 | 0.6154 | 0.0007 | 0.525 |
| 69 | 7.42 | 0.0997 | 0.2968 | 0.5992 | 0.0005 | 0.535 |
| 70 | 7.55 | 0.1692 | 0.5122 | 1.0358 | 0.0001 | 0.311 |
| 71 | 7.80 | 0.1046 | 0.3214 | 0.6532 | 0.0014 | 0.493 |
| 72 | 7.95 | 0.1106 | 0.3288 | 0.6663 | 0.0029 | 0.480 |
| 73 | 8.02 | 0.0993 | 0.2795 | 0.5603 | 0.0002 | 0.569 |
| 74 | 8.20 | 0.1020 | 0.2912 | 0.5845 | 0.0003 | 0.546 |
| 75 | 8.36 | 0.0964 | 0.2814 | 0.5691 | 0.0003 | 0.565 |
| 76 | 8.42 | 0.0979 | 0.2805 | 0.5649 | 0.0003 | 0.567 |
| 77 | 8.45 | 0.1091 | 0.3037 | 0.6076 | 0.0004 | 0.523 |
| 78 | 8.57 | 0.1008 | 0.2926 | 0.5895 | 0.0005 | 0.543 |
| 79 | 8.63 | 0.1054 | 0.2965 | 0.5953 | 0.0002 | 0.536 |
| 80 | 8.71 | 0.1266 | 0.3800 | 0.7730 | 0.0020 | 0.417 |
| 81 | 8.87 | 0.0837 | 0.2440 | 0.4941 | 0.0004 | 0.651 |
| 82 | 8.90 | 0.1176 | 0.3284 | 0.6592 | 0.0002 | 0.484 |
| 83 | 8.95 | 0.1102 | 0.3250 | 0.6590 | 0.0018 | 0.487 |
| 84 | 9.03 | 0.1084 | 0.3061 | 0.6151 | 0.0021 | 0.516 |
| 85 | 9.06 | 0.0970 | 0.2702 | 0.5433 | 0.0003 | 0.588 |
| 86 | 9.18 | 0.0817 | 0.2238 | 0.4485 | 0.0004 | 0.710 |
| 87 | 9.46 | 0.1190 | 0.3437 | 0.6967 | 0.0008 | 0.462 |
| 88 | 9.48 | 0.1131 | 0.3332 | 0.6772 | 0.0023 | 0.474 |
| 89 | 9.63 | 0.1232 | 0.3556 | 0.7209 | 0.0038 | 0.443 |
| 90 | 9.70 | 0.1376 | 0.3865 | 0.7791 | 0.0030 | 0.409 |
| 91 | 9.76 | 0.1419 | 0.3898 | 0.7844 | 0.0015 | 0.407 |
| 92 | 9.80 | 0.1421 | 0.4042 | 0.8179 | 0.0037 | 0.390 |
| 93 | 9.92 | 0.1040 | 0.2938 | 0.5946 | 0.0012 | 0.540 |
| 94 | 10.09 | 0.1455 | 0.4145 | 0.8392 | 0.0010 | 0.383 |
| 95 | 10.30 | 0.1863 | 0.5263 | 1.0627 | 0.0014 | 0.302 |
| 96 | 10.39 | 0.1878 | 0.5018 | 1.0064 | 0.0003 | 0.317 |
| 97 | 10.51 | 0.1456 | 0.4169 | 0.8460 | 0.0017 | 0.380 |
| 98 | 10.71 | 0.2066 | 0.5716 | 1.1521 | 0.0013 | 0.278 |
| 99 | 10.79 | 0.1531 | 0.4318 | 0.8807 | 0.0046 | 0.365 |
| 100 | 11.24 | 0.1982 | 0.5677 | 1.1510 | 0.0000 | 0.280 |
| 101 | 11.57 | 0.2186 | 0.5966 | 1.2042 | 0.0038 | 0.265 |
| 102 | 12.36 | 0.2264 | 0.6512 | 1.3242 | 0.0000 | 0.244 |
| 103 | 12.52 | 0.1881 | 0.5313 | 1.0752 | 0.0018 | 0.299 |
| 104 | 13.11 | 0.2281 | 0.6391 | 1.3021 | 0.0023 | 0.248 |
| 105 | 13.16 | 0.2723 | 0.7129 | 1.4311 | 0.0012 | 0.223 |
| 106 | 13.95 | 0.2048 | 0.5236 | 1.0450 | 0.0023 | 0.303 |
| 107 | 14.40 | 0.2978 | 0.6943 | 1.3617 | 0.0002 | 0.229 |
| 108 | 14.50 | 0.2584 | 0.6146 | 1.2086 | 0.0000 | 0.259 |
| 109 | 14.59 | 0.2658 | 0.6098 | 1.1932 | 0.0001 | 0.261 |
| 110 | 14.67 | 0.2717 | 0.6284 | 1.2291 | 0.0001 | 0.253 |
| 111 | 15.36 | 0.1958 | 0.4704 | 0.9272 | 0.0042 | 0.335 |
| 112 | 15.51 | 0.1879 | 0.4609 | 0.9149 | 0.0024 | 0.343 |
| 113 | 15.65 | 0.2658 | 0.6019 | 1.1713 | 0.0082 | 0.261 |
| 114 | 15.93 | 0.1939 | 0.4736 | 0.9376 | 0.0036 | 0.334 |
| 115 | 16.31 | 0.3473 | 0.7090 | 1.3521 | 0.0004 | 0.224 |
| 116 | 16.69 | 0.2213 | 0.5052 | 0.9824 | 0.0018 | 0.314 |
| 117 | 17.15 | 0.2505 | 0.5454 | 1.0507 | 0.0036 | 0.290 |
| 118 | 17.27 | 0.1546 | 0.3678 | 0.7222 | 0.0085 | 0.423 |
| 119 | 18.24 | 0.3177 | 0.6154 | 1.1504 | 0.0036 | 0.257 |
| 120 | 18.50 | 0.2020 | 0.4286 | 0.8179 | 0.0027 | 0.369 |
| 121 | 18.93 | 0.1805 | 0.4277 | 0.8307 | 0.0010 | 0.371 |
| 122 | 19.36 | 0.2789 | 0.5124 | 0.9436 | 0.0006 | 0.310 |
| 123 | 19.61 | 0.3043 | 0.5731 | 1.0606 | 0.0015 | 0.277 |
| 124 | 20.02 | 0.3069 | 0.5476 | 0.9999 | 0.0007 | 0.290 |
| 125 | 20.18 | 0.1972 | 0.3688 | 0.6804 | 0.0009 | 0.430 |
| 126 | 20.38 | 0.1715 | 0.3152 | 0.5786 | 0.0006 | 0.504 |
| 127 | 20.52 | 0.1874 | 0.3344 | 0.6098 | 0.0013 | 0.474 |
| 128 | 20.75 | 0.1793 | 0.3227 | 0.5902 | 0.0000 | 0.493 |
| 129 | 21.17 | 0.0562 | 0.1063 | 0.1960 | 0.0019 | 1.47 |
| 130 | 21.69 | 0.2959 | 0.5242 | 0.9518 | 0.0000 | 0.304 |
| 131 | 22.35 | 0.0394 | 0.0806 | 0.1512 | 0.0788 | 0.998 |
| 132 | 22.72 | 0.0929 | 0.1748 | 0.3216 | 0.0237 | 0.802 |
| 133 | 22.75 | 0.0512 | 0.0995 | 0.1849 | 0.0040 | 1.54 |
| 134 | 23.21 | 0.1112 | 0.1940 | 0.3498 | 0.0056 | 0.797 |
| 135 | 23.43 | 0.0760 | 0.1392 | 0.2540 | 0.0038 | 1.11 |
| 136 | 23.63 | 0.0891 | 0.1608 | 0.2921 | 0.0304 | 0.832 |
| 137 | 24.38 | 0.0758 | 0.1244 | 0.2197 | 0.0582 | 0.871 |
| 138 | 25.08 | 0.0989 | 0.1582 | 0.2768 | 0.0633 | 0.719 |

Over the whole mesh at 300 K, with the branches numbered by frequency and the means weighted by heat capacity:

| Branch | Mean THz | Heat capacity (kJ/(m³ K)) | Mean speed (km/s) | Mean width (THz) | Particle conductivity (mW/(m K)) |
| --- | --- | --- | --- | --- | --- |
| 1 | 0.73 | 20.1 | 1.151 | 0.0896 | 45.7 |
| 2 | 0.99 | 20.1 | 0.987 | 0.0774 | 30.1 |
| 3 | 1.13 | 20.0 | 0.970 | 0.0826 | 25.4 |
| 4 | 1.29 | 20.2 | 0.833 | 0.0875 | 10.5 |
| 5 | 1.41 | 20.2 | 0.705 | 0.0966 | 8.2 |
| 6 | 1.50 | 20.2 | 0.730 | 0.0949 | 7.8 |
| 7 | 1.62 | 20.2 | 0.651 | 0.1138 | 5.5 |
| 8 | 1.71 | 20.2 | 0.642 | 0.1213 | 5.1 |
| 9 | 1.81 | 20.2 | 0.686 | 0.1310 | 4.8 |
| 10 | 1.90 | 20.2 | 0.644 | 0.1427 | 3.9 |
| 11 | 1.99 | 20.1 | 0.600 | 0.1365 | 3.3 |
| 12 | 2.08 | 20.1 | 0.595 | 0.1455 | 3.3 |
| 13 | 2.17 | 20.1 | 0.491 | 0.1536 | 2.1 |
| 14 | 2.25 | 20.1 | 0.499 | 0.1596 | 2.1 |
| 15 | 2.34 | 20.1 | 0.561 | 0.1587 | 2.7 |
| 16 | 2.45 | 20.1 | 0.564 | 0.1719 | 2.5 |
| 17 | 2.56 | 20.0 | 0.557 | 0.1777 | 2.3 |
| 18 | 2.65 | 20.0 | 0.476 | 0.1962 | 1.6 |
| 19 | 2.74 | 20.0 | 0.449 | 0.1959 | 1.3 |
| 20 | 2.83 | 20.0 | 0.403 | 0.2081 | 1.1 |
| 21 | 2.92 | 20.0 | 0.452 | 0.2165 | 1.3 |
| 22 | 3.00 | 19.9 | 0.385 | 0.2103 | 0.9 |
| 23 | 3.08 | 19.9 | 0.319 | 0.2135 | 0.6 |
| 24 | 3.18 | 19.9 | 0.401 | 0.2176 | 0.9 |
| 25 | 3.28 | 19.9 | 0.292 | 0.2131 | 0.5 |
| 26 | 3.39 | 19.8 | 0.455 | 0.2286 | 1.3 |
| 27 | 3.49 | 19.8 | 0.343 | 0.2351 | 0.7 |
| 28 | 3.60 | 19.8 | 0.335 | 0.2184 | 0.8 |
| 29 | 3.67 | 19.7 | 0.329 | 0.2332 | 0.6 |
| 30 | 3.75 | 19.7 | 0.332 | 0.2437 | 0.6 |
| 31 | 3.84 | 19.7 | 0.341 | 0.2294 | 0.6 |
| 32 | 3.92 | 19.7 | 0.341 | 0.2338 | 0.6 |
| 33 | 4.01 | 19.6 | 0.303 | 0.2398 | 0.5 |
| 34 | 4.11 | 19.6 | 0.305 | 0.2447 | 0.5 |
| 35 | 4.18 | 19.6 | 0.295 | 0.2579 | 0.4 |
| 36 | 4.26 | 19.6 | 0.303 | 0.2659 | 0.4 |
| 37 | 4.33 | 19.5 | 0.250 | 0.2574 | 0.3 |
| 38 | 4.41 | 19.5 | 0.264 | 0.2796 | 0.3 |
| 39 | 4.49 | 19.5 | 0.213 | 0.2685 | 0.2 |
| 40 | 4.61 | 19.4 | 0.288 | 0.2771 | 0.4 |
| 41 | 4.69 | 19.4 | 0.256 | 0.2697 | 0.3 |
| 42 | 4.77 | 19.4 | 0.248 | 0.2877 | 0.3 |
| 43 | 4.86 | 19.3 | 0.219 | 0.3017 | 0.2 |
| 44 | 4.96 | 19.3 | 0.265 | 0.2929 | 0.3 |
| 45 | 5.05 | 19.2 | 0.251 | 0.3128 | 0.3 |
| 46 | 5.15 | 19.2 | 0.265 | 0.2941 | 0.3 |
| 47 | 5.25 | 19.2 | 0.271 | 0.2987 | 0.3 |
| 48 | 5.40 | 19.1 | 0.336 | 0.2966 | 0.5 |
| 49 | 5.51 | 19.1 | 0.289 | 0.2984 | 0.3 |
| 50 | 5.59 | 19.0 | 0.270 | 0.3009 | 0.3 |
| 51 | 5.68 | 19.0 | 0.243 | 0.3191 | 0.2 |
| 52 | 5.77 | 18.9 | 0.270 | 0.3240 | 0.3 |
| 53 | 5.87 | 18.9 | 0.264 | 0.3306 | 0.3 |
| 54 | 5.95 | 18.9 | 0.218 | 0.3236 | 0.2 |
| 55 | 6.04 | 18.8 | 0.271 | 0.3080 | 0.3 |
| 56 | 6.12 | 18.8 | 0.281 | 0.3161 | 0.3 |
| 57 | 6.27 | 18.7 | 0.313 | 0.3323 | 0.4 |
| 58 | 6.39 | 18.6 | 0.263 | 0.3311 | 0.3 |
| 59 | 6.47 | 18.6 | 0.302 | 0.3261 | 0.4 |
| 60 | 6.56 | 18.6 | 0.296 | 0.3416 | 0.3 |
| 61 | 6.64 | 18.5 | 0.268 | 0.3422 | 0.3 |
| 62 | 6.71 | 18.5 | 0.265 | 0.3155 | 0.3 |
| 63 | 6.79 | 18.4 | 0.251 | 0.2994 | 0.3 |
| 64 | 6.88 | 18.4 | 0.309 | 0.3203 | 0.4 |
| 65 | 6.97 | 18.3 | 0.286 | 0.3446 | 0.3 |
| 66 | 7.11 | 18.3 | 0.353 | 0.3188 | 0.5 |
| 67 | 7.24 | 18.2 | 0.302 | 0.2954 | 0.3 |
| 68 | 7.32 | 18.1 | 0.316 | 0.3084 | 0.4 |
| 69 | 7.47 | 18.1 | 0.359 | 0.3511 | 0.5 |
| 70 | 7.59 | 18.0 | 0.458 | 0.3521 | 1.0 |
| 71 | 7.75 | 17.9 | 0.395 | 0.2979 | 0.7 |
| 72 | 7.88 | 17.8 | 0.353 | 0.3051 | 0.5 |
| 73 | 7.99 | 17.8 | 0.348 | 0.3060 | 0.5 |
| 74 | 8.12 | 17.7 | 0.264 | 0.3089 | 0.3 |
| 75 | 8.22 | 17.6 | 0.365 | 0.2911 | 0.5 |
| 76 | 8.31 | 17.6 | 0.332 | 0.3014 | 0.4 |
| 77 | 8.38 | 17.5 | 0.418 | 0.2976 | 0.6 |
| 78 | 8.47 | 17.5 | 0.330 | 0.3039 | 0.5 |
| 79 | 8.57 | 17.4 | 0.220 | 0.2899 | 0.2 |
| 80 | 8.63 | 17.4 | 0.257 | 0.2968 | 0.3 |
| 81 | 8.75 | 17.3 | 0.289 | 0.2918 | 0.3 |
| 82 | 8.85 | 17.2 | 0.269 | 0.2875 | 0.3 |
| 83 | 8.95 | 17.2 | 0.258 | 0.3043 | 0.3 |
| 84 | 9.03 | 17.1 | 0.302 | 0.2987 | 0.4 |
| 85 | 9.13 | 17.1 | 0.245 | 0.2935 | 0.2 |
| 86 | 9.29 | 17.0 | 0.373 | 0.3082 | 0.5 |
| 87 | 9.40 | 16.9 | 0.244 | 0.3113 | 0.2 |
| 88 | 9.50 | 16.8 | 0.351 | 0.3221 | 0.5 |
| 89 | 9.62 | 16.7 | 0.239 | 0.3190 | 0.2 |
| 90 | 9.71 | 16.7 | 0.231 | 0.3334 | 0.2 |
| 91 | 9.80 | 16.6 | 0.291 | 0.3665 | 0.3 |
| 92 | 9.90 | 16.6 | 0.266 | 0.3734 | 0.2 |
| 93 | 10.03 | 16.5 | 0.368 | 0.3903 | 0.4 |
| 94 | 10.16 | 16.4 | 0.329 | 0.4209 | 0.3 |
| 95 | 10.28 | 16.3 | 0.309 | 0.4912 | 0.2 |
| 96 | 10.45 | 16.2 | 0.301 | 0.4792 | 0.2 |
| 97 | 10.59 | 16.1 | 0.331 | 0.5356 | 0.2 |
| 98 | 10.70 | 16.0 | 0.311 | 0.5108 | 0.2 |
| 99 | 10.84 | 15.9 | 0.289 | 0.5574 | 0.1 |
| 100 | 11.28 | 15.6 | 0.115 | 0.5672 | 0.0 |
| 101 | 11.80 | 15.2 | 0.809 | 0.6443 | 1.4 |
| 102 | 12.52 | 14.7 | 0.396 | 0.5818 | 0.2 |
| 103 | 12.77 | 14.5 | 0.455 | 0.5610 | 0.4 |
| 104 | 13.36 | 14.1 | 0.623 | 0.6858 | 0.5 |
| 105 | 13.53 | 13.9 | 0.747 | 0.6757 | 0.8 |
| 106 | 13.98 | 13.6 | 0.331 | 0.5668 | 0.3 |
| 107 | 14.43 | 13.3 | 0.185 | 0.6177 | 0.0 |
| 108 | 14.66 | 13.1 | 0.361 | 0.6117 | 0.2 |
| 109 | 14.79 | 13.0 | 0.395 | 0.5864 | 0.2 |
| 110 | 14.98 | 12.9 | 0.612 | 0.6305 | 0.5 |
| 111 | 15.44 | 12.5 | 0.544 | 0.5444 | 0.5 |
| 112 | 15.67 | 12.3 | 0.432 | 0.5444 | 0.3 |
| 113 | 15.97 | 12.1 | 0.803 | 0.5179 | 1.1 |
| 114 | 16.19 | 12.0 | 0.695 | 0.5604 | 0.8 |
| 115 | 16.43 | 11.8 | 0.727 | 0.5586 | 0.9 |
| 116 | 17.04 | 11.3 | 0.814 | 0.5818 | 0.9 |
| 117 | 17.31 | 11.1 | 0.671 | 0.4846 | 0.7 |
| 118 | 17.78 | 10.8 | 1.080 | 0.5383 | 1.6 |
| 119 | 18.20 | 10.5 | 0.683 | 0.4501 | 0.8 |
| 120 | 18.68 | 10.1 | 0.992 | 0.4769 | 1.4 |
| 121 | 19.03 | 9.9 | 0.750 | 0.4993 | 0.8 |
| 122 | 19.26 | 9.7 | 0.815 | 0.5236 | 0.9 |
| 123 | 19.52 | 9.5 | 0.730 | 0.5470 | 0.6 |
| 124 | 19.77 | 9.4 | 0.866 | 0.5379 | 0.9 |
| 125 | 20.07 | 9.2 | 0.674 | 0.4125 | 0.7 |
| 126 | 20.32 | 9.0 | 0.577 | 0.3543 | 0.5 |
| 127 | 20.54 | 8.9 | 0.281 | 0.2879 | 0.2 |
| 128 | 21.06 | 8.5 | 0.515 | 0.3332 | 0.6 |
| 129 | 21.25 | 8.4 | 0.398 | 0.2439 | 0.4 |
| 130 | 21.48 | 8.2 | 0.549 | 0.3772 | 0.4 |
| 131 | 22.36 | 7.7 | 0.131 | 0.1185 | 0.1 |
| 132 | 22.82 | 7.4 | 0.273 | 0.1817 | 0.2 |
| 133 | 23.04 | 7.3 | 0.521 | 0.1715 | 1.0 |
| 134 | 23.31 | 7.1 | 0.615 | 0.1726 | 1.3 |
| 135 | 23.66 | 6.9 | 0.703 | 0.1692 | 1.4 |
| 136 | 23.93 | 6.8 | 0.734 | 0.1794 | 2.1 |
| 137 | 24.42 | 6.5 | 0.542 | 0.1738 | 0.7 |
| 138 | 24.96 | 6.2 | 0.417 | 0.2106 | 0.3 |

The heat capacity comes to 2.27 MJ/(m³ K), and the last column to 0.229 W/(m K). The mean mode moves at 0.42 km/s and has a width of 0.31 THz, against a mean spacing between branches of 25.18/138 = 0.18 THz. Weighted by the particle conductivity, the median speed is 1.19 km/s, the median lifetime 1.7 ps and the median mean free path 1.7 nm.

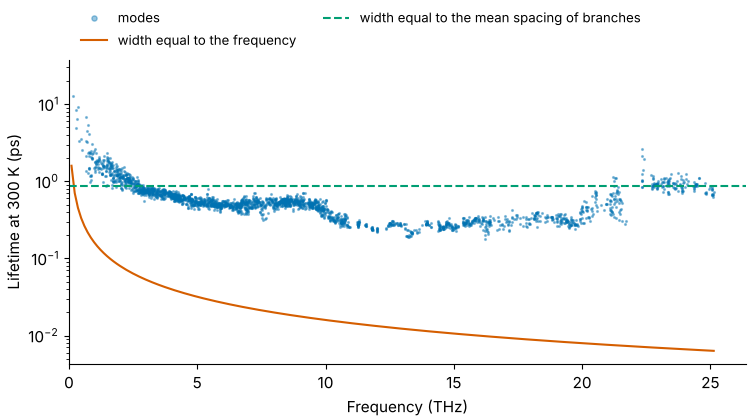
The lifetimes at 300 K of 2,500 modes of F2, picked at random from the mesh's distinct wave vectors. Modes below the dashed line overlap their neighbours, as do some above it where branches crowd. Below the solid line a mode would hardly oscillate, and none of those drawn lies there.

#### The conductivity

Conductivities are in W/(m K). x, y and z are the Cartesian axes in which the conventional cell's unit vectors are a = (1.000, 0.016, 0.003), b = (0.249, 0.968, −0.017), c = (0.076, 0.097, 0.992).

| T (K) | xx | yy | zz | yz | xz | xy | Mean as particles | Mean between branches | Mean in total | Width ÷ frequency, capped at 100%, mean by heat capacity |
| --- | --- | --- | --- | --- | --- | --- | --- | --- | --- | --- |
| 50 | 2.567 | 0.730 | 0.864 | −0.093 | 0.062 | −0.002 | 1.331 | 0.056 | 1.387 | 0.9% |
| 100 | 1.357 | 0.486 | 0.578 | −0.032 | 0.024 | −0.010 | 0.619 | 0.188 | 0.807 | 1.8% |
| 150 | 1.083 | 0.483 | 0.570 | −0.014 | 0.015 | −0.017 | 0.416 | 0.296 | 0.712 | 2.7% |
| 200 | 0.988 | 0.515 | 0.598 | −0.006 | 0.012 | −0.022 | 0.321 | 0.379 | 0.700 | 3.5% |
| 300 | 0.926 | 0.583 | 0.660 | 0.001 | 0.011 | −0.026 | 0.229 | 0.494 | 0.723 | 5.1% |
| 400 | 0.904 | 0.631 | 0.707 | 0.004 | 0.012 | −0.027 | 0.180 | 0.567 | 0.747 | 6.6% |
| 500 | 0.892 | 0.665 | 0.740 | 0.005 | 0.012 | −0.026 | 0.148 | 0.617 | 0.766 | 8.2% |
| 600 | 0.884 | 0.691 | 0.766 | 0.006 | 0.012 | −0.024 | 0.126 | 0.654 | 0.780 | 9.7% |
| 750 | 0.878 | 0.719 | 0.796 | 0.007 | 0.012 | −0.021 | 0.103 | 0.695 | 0.798 | 12.1% |
| 900 | 0.875 | 0.742 | 0.818 | 0.007 | 0.012 | −0.018 | 0.086 | 0.725 | 0.812 | 14.4% |

At 300 K the principal values are 0.581, 0.660 and 0.929, and the terms between branches give 68% of the mean. From 300 to 600 K the mean goes as T to the power 0.11, where particles with a classical heat capacity would give −1. The value at 50 K hangs on few modes, and is the least sure.

With the heat capacity C, the mean conductivity gives the diffusivity κ/C, which sets how fast a change of temperature spreads, and the effusivity √(κC), which sets how much heat a surface takes up.

| T (K) | κ (W/(m K)) | C (MJ/(m³ K)) | Diffusivity (mm²/s) | Effusivity (W √s/(m² K)) |
| --- | --- | --- | --- | --- |
| 100 | 0.807 | 1.17 | 0.692 | 970 |
| 300 | 0.723 | 2.27 | 0.319 | 1280 |
| 600 | 0.780 | 2.63 | 0.296 | 1430 |

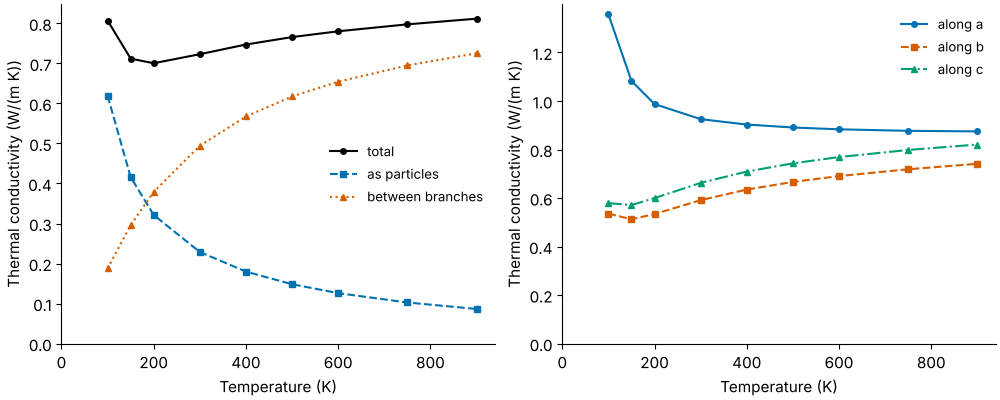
The lattice's thermal conductivity of F2, from the first run (on a mesh, with Lorentzian lines), as the mean over directions with its two parts (left), and in total along the conventional cell's axes (right).

#### Which phonons carry it

| Frequency (THz) | Particle conductivity at 300 K (mW/(m K)) |
| --- | --- |
| 0.00 to 1.26 | 106.9 |
| 1.26 to 2.52 | 56.4 |
| 2.52 to 3.78 | 14.0 |
| 3.78 to 5.03 | 5.8 |
| 5.03 to 6.29 | 3.8 |
| 6.29 to 7.55 | 4.3 |
| 7.55 to 8.81 | 5.7 |
| 8.81 to 10.07 | 3.6 |
| 10.07 to 11.33 | 1.4 |
| 11.33 to 12.59 | 1.7 |
| 12.59 to 13.85 | 1.8 |
| 13.85 to 15.10 | 1.3 |
| 15.10 to 16.36 | 3.0 |
| 16.36 to 17.62 | 2.6 |
| 17.62 to 18.88 | 3.5 |
| 18.88 to 20.14 | 3.5 |
| 20.14 to 21.40 | 2.2 |
| 21.40 to 22.66 | 0.5 |
| 22.66 to 23.92 | 4.9 |
| 23.92 to 25.17 | 2.0 |

| Mean free path up to (nm) | Share of the particle conductivity |
| --- | --- |
| 0.12 | 1.3% |
| 0.24 | 8.6% |
| 0.48 | 21.8% |
| 0.96 | 35.5% |
| 1.9 | 51.9% |
| 3.9 | 66.7% |
| 7.7 | 78.2% |
| 15 | 85.3% |

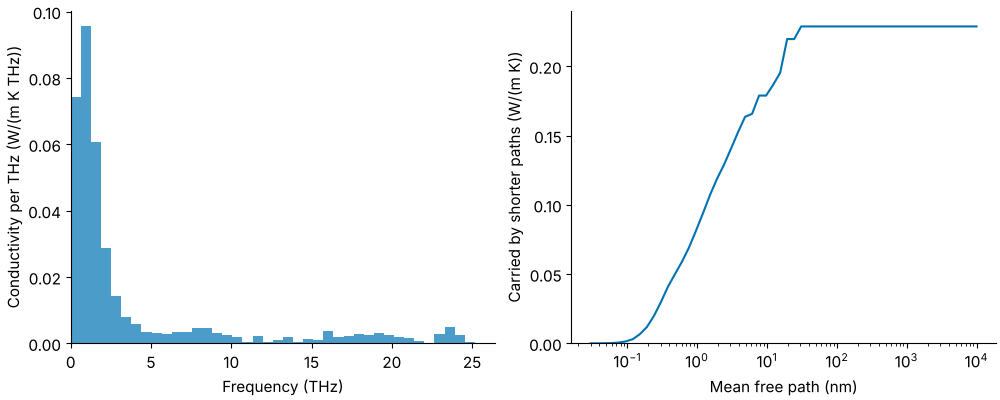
Which phonons of F2 carry the particle part of the conductivity at 300 K, by frequency (left) and accumulated over mean free path (right). Half of it comes from under 1.4 THz, and half from paths shorter than 1.7 nm.

Walls a distance L apart add a rate of about v/L to each mode. This is the mean conductivity with them, taking the terms between branches as unchanged, beside that of an isotopically pure crystal.

| T (K) | Large crystal | L = 10 nm | L = 30 nm | L = 100 nm | L = 1,000 nm | No isotopes |
| --- | --- | --- | --- | --- | --- | --- |
| 100 | 0.807 | 0.502 | 0.618 | 0.717 | 0.795 | 0.807 |
| 300 | 0.723 | 0.667 | 0.695 | 0.712 | 0.722 | 0.724 |
| 600 | 0.780 | 0.762 | 0.772 | 0.777 | 0.780 | 0.781 |

#### Convergence

At 300 K, as means over directions in W/(m K):

| Run | Wave vectors | Range of the constants (Å) | As particles | Between branches | Total |
| --- | --- | --- | --- | --- | --- |
| Main | 96 | 5.41 | 0.229 | 0.494 | 0.723 |
| Coarser mesh | 30 | 5.41 | 0.179 | 0.489 | 0.668 |
| Coarser mesh and shorter range | 30 | 4.43 | 0.191 | 0.489 | 0.679 |

The runs' differences give an error bar on the mean at 300 K. Where the finer mesh gives more, what a mesh misses is taken to go as its spacing.

| Source | Arithmetic | Change (W/(m K)) |
| --- | --- | --- |
| Mesh, carried on to an endless one | (0.723 − 0.668)/(∛(96/30) − 1) | 0.116 |
| Range of the constants | 0.679 − 0.668 | 0.011 |

The root of the sum of their squares is 0.117 W/(m K).

A finite mesh misses the longest sound waves, and relaxation times treat collisions that keep the crystal momentum as if they resisted the flow. Both tend to make the value too low, and leaving out four-phonon scattering and defects makes it too high.

### The polymorph's values

At 300 K the mean is 0.72 ± 0.12 W/(m K). That bar is the mean's alone, and covers the mesh and the range of the third-order constants, but those constants weren't tested against DFT for F2. It doesn't cover the harmonic supercell's size, four-phonon scattering, the shift of frequencies with temperature or defects, which may matter more.

At 300 K F2 conducts 0.925, 0.591 and 0.662 W/(m K) along its conventional axes a, b and c. Half of its particle part comes from mean free paths under 1.7 nm, and grains of 30 nm would bring the mean down to 0.695 W/(m K).

For these phonons DFT's structure of F2 was relaxed afresh in the learned potential, which changed it by 3.1% in volume and up to 0.32 Å in an atom's place. The phonons are those of the result, which can differ from the search's structure too. With the force constants interpolated between the supercell's own wave vectors, F2 has imaginary modes down to 0.13i THz, which are left out of any sum that meets them. At q = (0, 0, 1/6) in the conventional cell's reciprocal axes, interpolation gives 0.13i THz, and a supercell that holds that wave vector gives 0.20 THz. So that mode is an artefact of the interpolation. The potential has no spins, so magnetic order, its heat capacity and its coupling to the lattice are left out. In F2 73% of the rms force at 600 K isn't harmonic, so its values at that temperature and above are rough. No separate long-range electric term is added to the phonons, so the splitting of longitudinal from transverse optical modes is missing at Γ and rough near it. The values are for a perfect crystal, and assume that the phase survives at each temperature.

Further known sources of error: the mesh of k-points or wave vectors.

## Inelastic neutron scattering of polymorph F2

The phonons here are calculated in the learned interatomic potential that was used for the structure search.

A neutron that creates a phonon loses that phonon's energy, so the scattering at each momentum transfer Q maps the spectrum. For one mode of angular frequency ω and eigenvector e, the strength is |Σ b·exp(−Q·U·Q/2)·(Q·e)/√m|²·(n + 1)·ħ/(2ω). Σ runs over the primitive cell's N atoms, b is the natural element's coherent scattering length in pymatgen's table, U the atom's mean square displacement, m its mass and n the mode's occupation. The dynamical matrix is taken at Q with the atoms' positions in its phases, so e already holds the phase factor through which the atoms interfere. S(Q, E) is the sum of the strengths in an energy bin, averaged over the directions of Q, and divided by N and by the bin's width. Modes under 0.1 THz are left out.

Polymorph F2's values are those of ordering F2-1 (P1, 46 atoms) alone. It stands for 100% of the weight at 300 K, which is its own and that of any other orderings that weren't calculated and are assigned to it. It is periodic, so disorder among the sites isn't included.

### Polymorph F2

The phonons are the learned potential's, from a supercell of 2990 atoms. In each of 40 shells of Q, 0.25 1/Å thick, 100 vectors were drawn at random. The table gives S(Q, E) in thousandths of fm² per meV and atom, averaged over ranges of Q in 1/Å. Empty rows are skipped. Below the optical modes the scattering comes from few of the vectors, and is the least sure. Warming fills the low modes, but its thermal factor also weakens every one-phonon line, so the warm spectrum can lie under the cold one at high energies.

| Energy (meV) | 20 K, Q 0 to 2 | 20 K, Q 2 to 4 | 20 K, Q 4 to 6 | 20 K, Q 6 to 8 | 20 K, Q 8 to 10 | 300 K, Q 2 to 10 |
| --- | --- | --- | --- | --- | --- | --- |
| 0.0 to 2.6 | 1.4 | 19.6 | 37.4 | 102.3 | 110.6 | 284.5 |
| 2.6 to 5.3 | 2.7 | 51.3 | 117.6 | 213.4 | 288.6 | 402.5 |
| 5.3 to 7.9 | 2.8 | 56.8 | 135.4 | 238.8 | 321.2 | 301.0 |
| 7.9 to 10.6 | 2.6 | 54.3 | 126.5 | 212.7 | 290.5 | 207.9 |
| 10.6 to 13.2 | 2.4 | 46.2 | 106.7 | 180.4 | 239.1 | 143.4 |
| 13.2 to 15.8 | 2.1 | 38.4 | 88.7 | 144.3 | 201.2 | 102.6 |
| 15.8 to 18.5 | 2.6 | 34.5 | 83.0 | 136.1 | 190.9 | 85.4 |
| 18.5 to 21.1 | 2.4 | 26.5 | 65.4 | 107.9 | 149.6 | 61.0 |
| 21.1 to 23.8 | 2.2 | 20.8 | 51.4 | 84.6 | 112.7 | 45.4 |
| 23.8 to 26.4 | 2.2 | 18.7 | 45.4 | 76.1 | 107.6 | 37.8 |
| 26.4 to 29.1 | 3.1 | 19.8 | 49.9 | 83.3 | 118.1 | 39.0 |
| 29.1 to 31.7 | 2.4 | 11.7 | 28.5 | 50.2 | 69.6 | 21.2 |
| 31.7 to 34.3 | 2.6 | 10.9 | 28.4 | 50.6 | 70.8 | 20.7 |
| 34.3 to 37.0 | 3.7 | 13.5 | 34.5 | 58.4 | 83.9 | 23.7 |
| 37.0 to 39.6 | 3.0 | 9.7 | 26.1 | 46.5 | 66.2 | 18.9 |
| 39.6 to 42.3 | 2.8 | 9.0 | 23.3 | 41.0 | 63.0 | 18.1 |
| 42.3 to 44.9 | 1.8 | 6.6 | 17.7 | 29.8 | 46.9 | 13.4 |
| 44.9 to 47.5 | 0.4 | 1.7 | 4.3 | 7.8 | 10.6 | 3.1 |
| 47.5 to 50.2 | 0.2 | 1.1 | 3.2 | 5.2 | 7.6 | 2.3 |
| 50.2 to 52.8 | 0.3 | 1.8 | 4.9 | 8.6 | 12.7 | 3.8 |
| 52.8 to 55.5 | 0.2 | 2.2 | 5.4 | 9.9 | 13.7 | 4.3 |
| 55.5 to 58.1 | 0.3 | 2.8 | 6.8 | 12.2 | 17.5 | 5.4 |
| 58.1 to 60.8 | 0.2 | 2.7 | 6.6 | 11.9 | 16.4 | 5.0 |
| 60.8 to 63.4 | 0.3 | 2.8 | 6.9 | 12.3 | 17.5 | 5.0 |
| 63.4 to 66.0 | 0.3 | 2.5 | 6.2 | 11.7 | 15.1 | 4.7 |
| 66.0 to 68.7 | 0.3 | 2.5 | 6.1 | 11.3 | 15.8 | 4.5 |
| 68.7 to 71.3 | 0.2 | 1.4 | 3.6 | 6.1 | 8.5 | 2.6 |
| 71.3 to 74.0 | 0.2 | 1.3 | 3.4 | 6.5 | 8.5 | 2.5 |
| 74.0 to 76.6 | 0.2 | 1.3 | 3.4 | 5.8 | 8.2 | 2.3 |
| 76.6 to 79.2 | 0.3 | 1.7 | 4.5 | 8.2 | 11.3 | 3.1 |
| 79.2 to 81.9 | 0.5 | 2.2 | 5.6 | 10.5 | 14.7 | 4.1 |
| 81.9 to 84.5 | 0.5 | 2.0 | 5.1 | 9.3 | 13.3 | 3.4 |
| 84.5 to 87.2 | 0.4 | 1.2 | 3.8 | 6.8 | 10.3 | 2.3 |
| 87.2 to 89.8 | 0.5 | 2.0 | 5.3 | 9.2 | 12.7 | 3.5 |
| 89.8 to 92.4 | 0.1 | 0.4 | 1.0 | 1.8 | 2.8 | 0.6 |
| 92.4 to 95.1 | 0.2 | 1.2 | 3.2 | 5.4 | 8.3 | 1.8 |
| 95.1 to 97.7 | 0.2 | 1.3 | 3.7 | 6.0 | 8.5 | 2.1 |
| 97.7 to 100.4 | 0.2 | 0.8 | 2.5 | 4.6 | 6.0 | 1.5 |
| 100.4 to 103.0 | 0.1 | 0.7 | 2.2 | 3.6 | 5.0 | 1.2 |
| 103.0 to 105.7 | 0.1 | 0.3 | 0.9 | 1.6 | 2.3 | 0.5 |

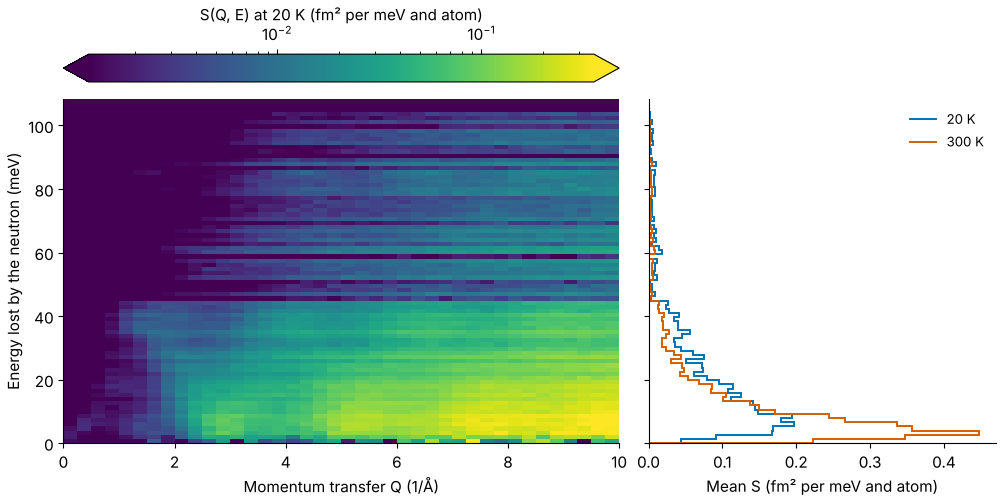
The coherent one-phonon scattering by a powder of F2 at 20 K (left, on a logarithmic scale), and its mean over Q from 2 to 10 1/Å at two temperatures (right). The speckle comes from sampling 100 vectors in each shell of Q.

These are the peaks of the mean spectrum at 20 K. A peak is a bin, 1.32 meV wide, that stands over three combined standard errors above the dip between it and any higher one. The search starts after the first bin that lies wholly above 0.1 THz, and at most the ten highest are listed.

| Energy (meV) | THz | S (fm² per meV and atom) | Standard error of S over ten batches of directions |
| --- | --- | --- | --- |
| 5.9 | 1.44 | 0.1972 | ±0.0025 |
| 8.6 | 2.08 | 0.1937 | ±0.0028 |
| 15.2 | 3.67 | 0.1248 | ±0.0010 |
| 17.8 | 4.31 | 0.1140 | ±0.0012 |
| 23.1 | 5.59 | 0.0735 | ±0.0007 |
| 27.1 | 6.55 | 0.0753 | ±0.0011 |
| 35.0 | 8.46 | 0.0557 | ±0.0006 |
| 40.3 | 9.74 | 0.0408 | ±0.0005 |
| 44.2 | 10.70 | 0.0265 | ±0.0004 |
| 60.1 | 14.53 | 0.0176 | ±0.0002 |

### Limits

As a test, six supercells were drawn from the harmonic phonons' own distribution of displacements, with zero-point motion. This is the rms force that the harmonic constants miss in them, as a share of the whole, at the first of 100, 300 and 600 K where it passes 40%. The test's supercell is smaller than the phonons', and has harmonic constants of its own. A large share need not shift an element's mean frequency much.

| T (K) | All atoms of F2 | F | Ti | Co | Sb | Yb | Au |
| --- | --- | --- | --- | --- | --- | --- | --- |
| 600 | 73% | 72% | 45% | 46% | 42% | 97% | 47% |

The bars cover the sampling alone. Incoherent scattering, absorption, scattering by several phonons and the modes' widths are left out, as is which Q and E an instrument can reach. For these phonons DFT's structure of F2 was relaxed afresh in the learned potential, which changed it by 3.1% in volume and up to 0.32 Å in an atom's place. The phonons are those of the result, which can differ from the search's structure too. With the force constants interpolated between the supercell's own wave vectors, F2 has imaginary modes down to 0.13i THz, which are left out of any sum that meets them. At q = (0, 0, 1/6) in the conventional cell's reciprocal axes, interpolation gives 0.13i THz, and a supercell that holds that wave vector gives 0.20 THz. So that mode is an artefact of the interpolation. In F2 73% of the rms force at 600 K isn't harmonic, so its values at that temperature and above are rough. No separate long-range electric term is added to the phonons, so the splitting of longitudinal from transverse optical modes is missing at Γ and rough near it. The potential has no spins, and magnetic scattering is left out.

## Powder patterns and thermal motion of polymorph F2

DFT here is VASP in r²SCAN+rVV10.

The phonons here are calculated in the learned interatomic potential that was used for the structure search.

A powder pattern is how a laboratory would recognise the phase. The lines' places follow from the cell by Bragg's law, λ = 2d sin θ, and their strengths from the structure factor F = Σ f·exp(−2π² g·U·g)·exp(2πi g·r), summed over the atoms. Here g is the reciprocal vector of length 1/d, r an atom's place, U its tensor of mean square displacements, and f its scattering strength. For X-rays f starts at the atomic number and falls with sin θ/λ, and for neutrons it's a fixed length, which doesn't grow with the atomic number. Both come from standard tables for neutral, natural atoms. The wavelength is set to λ = 1.5406 Å (copper Kα₁) throughout.

Polymorph F2's values are those of ordering F2-1 (P1, 46 atoms) alone. It stands for 100% of the weight at 300 K, which is its own and that of any other orderings that weren't calculated and are assigned to it. It is periodic, so disorder among the sites isn't included.

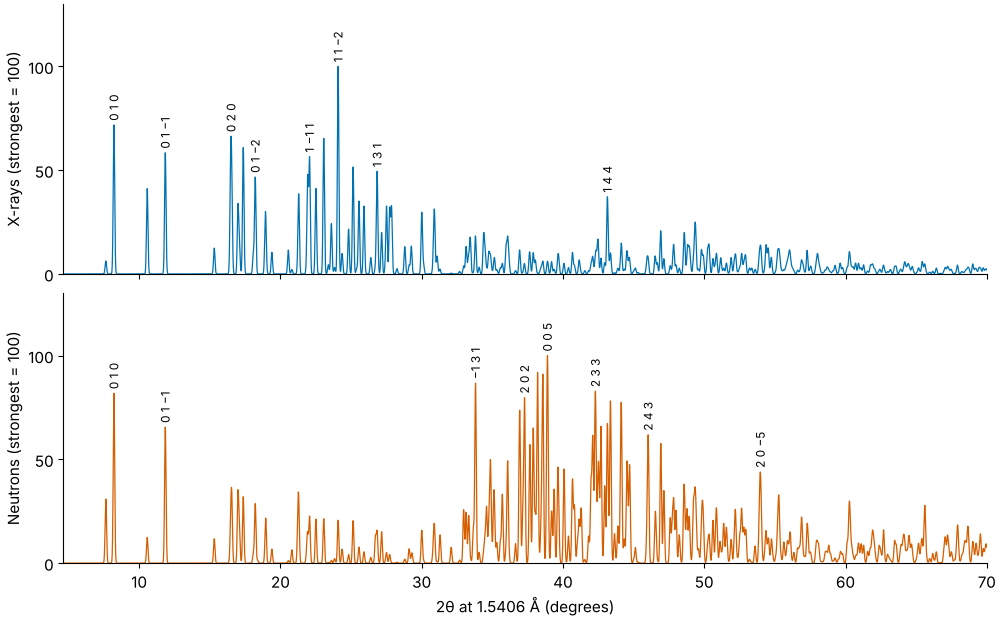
The calculated powder pattern of F2, for X-rays (top) and neutrons (bottom). Lines are given a full width of 0.12°, and some strong peaks are labelled, in the conventional cell of F2, by the reflection that adds the most at their top.

### Polymorph F2

DFT's static cell, in P1, has a = 5.338, b = 11.095 and c = 11.564 Å, with α = 82.7°, β = 85.9° and γ = 76.2°. The thermal strain comes from the learned potential's phonons in twelve strained cells. To first order it is the elastic compliance times Σ E·γ/V, where E is a mode's energy with its zero-point part, γ its Grüneisen tensor and V the volume. At 300 K that gives 0.57%, 0.38% and 0.84% along a, b and c. The cell then has a = 5.369, b = 11.137 and c = 11.661 Å, with α = 82.8°, β = 86.2° and γ = 76.3°, which is 1.9% larger in volume. The fractional coordinates are left as DFT's.

#### Thermal motion

An atom of mass m has U = Σ E·e·e*/(m·ω²), averaged over the mesh's wave vectors and summed over the branches, where E is a mode's energy with its zero-point part and e the atom's part of its eigenvector. These come from the learned potential's harmonic phonons, on a mesh of 12×6×6. A finite mesh misses a little of the longest waves' motion. At 300 K the distinct sites have the following, in Å², with B = 8π²U for the mean.

| Element and Wyckoff letter | x | y | z | Least U | Middle | Greatest | Mean U | B |
| --- | --- | --- | --- | --- | --- | --- | --- | --- |
| F a | 0.8784 | 0.5776 | 0.0156 | 0.0135 | 0.0185 | 0.0298 | 0.0206 | 1.62 |
| F a | 0.0249 | 0.2174 | 0.4240 | 0.0126 | 0.0182 | 0.0251 | 0.0186 | 1.47 |
| F a | 0.0233 | 0.4691 | 0.4510 | 0.0102 | 0.0243 | 0.0485 | 0.0277 | 2.18 |
| F a | 0.9445 | 0.3150 | 0.6198 | 0.0141 | 0.0327 | 0.0565 | 0.0344 | 2.72 |
| F a | 0.3190 | 0.9896 | 0.4089 | 0.0103 | 0.0229 | 0.0333 | 0.0222 | 1.75 |
| F a | 0.1471 | 0.3477 | 0.0506 | 0.0102 | 0.0221 | 0.0239 | 0.0187 | 1.48 |
| F a | 0.3601 | 0.9206 | 0.8841 | 0.0160 | 0.0217 | 0.0370 | 0.0249 | 1.97 |
| F a | 0.6010 | 0.1654 | 0.0315 | 0.0169 | 0.0258 | 0.0417 | 0.0281 | 2.22 |
| F a | 0.5361 | 0.9346 | 0.0983 | 0.0160 | 0.0273 | 0.0522 | 0.0318 | 2.51 |
| F a | 0.1328 | 0.1077 | 0.0063 | 0.0121 | 0.0278 | 0.0317 | 0.0239 | 1.88 |
| F a | 0.8245 | 0.9502 | 0.9113 | 0.0125 | 0.0197 | 0.0394 | 0.0239 | 1.88 |
| F a | 0.4802 | 0.1408 | 0.8184 | 0.0158 | 0.0249 | 0.0513 | 0.0307 | 2.42 |
| F a | 0.4101 | 0.3150 | 0.3759 | 0.0148 | 0.0203 | 0.0259 | 0.0204 | 1.61 |
| F a | 0.6035 | 0.6025 | 0.5579 | 0.0121 | 0.0204 | 0.0474 | 0.0267 | 2.11 |
| F a | 0.7365 | 0.5412 | 0.8146 | 0.0099 | 0.0265 | 0.0375 | 0.0246 | 1.95 |
| F a | 0.8042 | 0.9282 | 0.6768 | 0.0122 | 0.0263 | 0.0333 | 0.0240 | 1.89 |
| F a | 0.8042 | 0.2041 | 0.2296 | 0.0094 | 0.0225 | 0.0306 | 0.0208 | 1.65 |
| F a | 0.1338 | 0.5022 | 0.2094 | 0.0110 | 0.0204 | 0.0300 | 0.0205 | 1.62 |
| F a | 0.1816 | 0.6825 | 0.4007 | 0.0126 | 0.0385 | 0.0530 | 0.0347 | 2.74 |
| F a | 0.9754 | 0.3030 | 0.8487 | 0.0139 | 0.0317 | 0.0820 | 0.0425 | 3.36 |
| F a | 0.0662 | 0.9680 | 0.2261 | 0.0130 | 0.0319 | 0.0326 | 0.0258 | 2.04 |
| F a | 0.1316 | 0.7587 | 0.8231 | 0.0167 | 0.0282 | 0.0375 | 0.0275 | 2.17 |
| F a | 0.4831 | 0.6932 | 0.1350 | 0.0112 | 0.0367 | 0.0469 | 0.0316 | 2.50 |
| F a | 0.3993 | 0.1380 | 0.5720 | 0.0108 | 0.0186 | 0.0345 | 0.0213 | 1.68 |
| F a | 0.0397 | 0.0857 | 0.7564 | 0.0158 | 0.0296 | 0.0462 | 0.0305 | 2.41 |
| F a | 0.9512 | 0.7440 | 0.1491 | 0.0137 | 0.0278 | 0.0465 | 0.0294 | 2.32 |
| F a | 0.4071 | 0.3695 | 0.5942 | 0.0133 | 0.0268 | 0.0643 | 0.0348 | 2.75 |
| F a | 0.7291 | 0.6526 | 0.3362 | 0.0119 | 0.0167 | 0.0284 | 0.0190 | 1.50 |
| F a | 0.6393 | 0.3995 | 0.0133 | 0.0126 | 0.0200 | 0.0344 | 0.0223 | 1.76 |
| F a | 0.2980 | 0.1659 | 0.2318 | 0.0108 | 0.0174 | 0.0242 | 0.0175 | 1.38 |
| F a | 0.2274 | 0.4850 | 0.8613 | 0.0118 | 0.0219 | 0.0630 | 0.0322 | 2.55 |
| F a | 0.6803 | 0.4652 | 0.2193 | 0.0122 | 0.0216 | 0.0315 | 0.0218 | 1.72 |
| F a | 0.8024 | 0.0380 | 0.4201 | 0.0105 | 0.0319 | 0.0396 | 0.0273 | 2.16 |
| F a | 0.7552 | 0.8045 | 0.4985 | 0.0106 | 0.0279 | 0.0381 | 0.0255 | 2.01 |
| F a | 0.0597 | 0.6044 | 0.6201 | 0.0107 | 0.0251 | 0.0395 | 0.0251 | 1.98 |
| F a | 0.3214 | 0.8952 | 0.6495 | 0.0113 | 0.0286 | 0.0335 | 0.0245 | 1.93 |
| Ti a | 0.0555 | 0.0851 | 0.3137 | 0.0087 | 0.0106 | 0.0125 | 0.0106 | 0.84 |
| Ti a | 0.0727 | 0.9223 | 0.7698 | 0.0110 | 0.0127 | 0.0156 | 0.0131 | 1.03 |
| Ti a | 0.8000 | 0.6194 | 0.1710 | 0.0101 | 0.0129 | 0.0145 | 0.0125 | 0.99 |
| Ti a | 0.2097 | 0.2982 | 0.5195 | 0.0088 | 0.0111 | 0.0219 | 0.0139 | 1.10 |
| Ti a | 0.9125 | 0.6404 | 0.4734 | 0.0092 | 0.0111 | 0.0138 | 0.0114 | 0.90 |
| Ti a | 0.9349 | 0.4277 | 0.9294 | 0.0085 | 0.0111 | 0.0182 | 0.0126 | 1.00 |
| Co a | 0.5662 | 0.9698 | 0.5358 | 0.0092 | 0.0109 | 0.0132 | 0.0111 | 0.88 |
| Sb a | 0.4784 | 0.0447 | 0.9632 | 0.0109 | 0.0129 | 0.0195 | 0.0144 | 1.14 |
| Yb a | 0.4434 | 0.3399 | 0.1833 | 0.0075 | 0.0098 | 0.0187 | 0.0120 | 0.95 |
| Au a | 0.4143 | 0.5540 | 0.7123 | 0.0092 | 0.0113 | 0.0192 | 0.0132 | 1.04 |

| T (K) | Mean U of F | Mean U of Ti | Mean U of Co | Mean U of Sb | Mean U of Yb | Mean U of Au |
| --- | --- | --- | --- | --- | --- | --- |
| 0 | 0.0051 | 0.0019 | 0.0019 | 0.0015 | 0.0012 | 0.0013 |
| 100 | 0.0101 | 0.0046 | 0.0042 | 0.0051 | 0.0042 | 0.0046 |
| 200 | 0.0178 | 0.0084 | 0.0076 | 0.0097 | 0.0081 | 0.0089 |
| 300 | 0.0260 | 0.0124 | 0.0111 | 0.0144 | 0.0120 | 0.0132 |
| 400 | 0.0343 | 0.0163 | 0.0147 | 0.0192 | 0.0160 | 0.0176 |
| 600 | 0.0510 | 0.0243 | 0.0219 | 0.0287 | 0.0239 | 0.0263 |
| 900 | 0.0762 | 0.0364 | 0.0327 | 0.0430 | 0.0358 | 0.0395 |

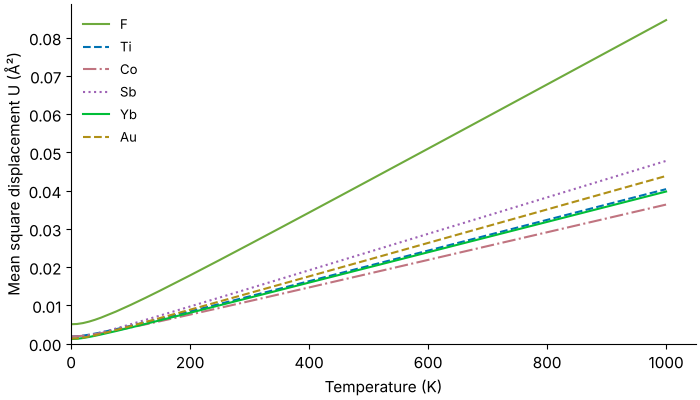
The harmonic mean square displacement along one direction in F2, averaged over directions and over each element's atoms. What remains at 0 K is zero-point motion.

#### The strongest X-ray line, worked through

For 1 1 −2, d = 3.6921 Å, so 2θ = 24.08° and sin θ/λ = 0.1354 per Å. Each element's sum is over its atoms in the calculated cell of 46, and holds their phases and thermal factors.

| Element | f (electrons) | Sum, real part | Imaginary part |
| --- | --- | --- | --- |
| F | 7.79 | −3.047 | 0.462 |
| Ti | 18.13 | −3.769 | 0.207 |
| Co | 23.43 | −0.960 | 0.219 |
| Sb | 44.99 | −0.805 | −0.561 |
| Yb | 63.63 | −0.853 | 0.492 |
| Au | 72.56 | −0.947 | −0.267 |

Adding f times each sum gives |F| = 273.8 electrons. The line's strength is |F|² times the number of equivalent reflections, 2, times the Lorentz and polarisation factor (1 + cos²2θ)/(sin²θ·cos θ) = 43.1. Neutrons have the same form without the factor 1 + cos²2θ.

#### Lines

From 2θ = 3.1° to 70°, 498 distinct reflections reach 1% of the strongest for X-rays or for neutrons. These are the 150 strongest. Reflections that overlap are listed apart.

| h k l | d (Å) | 2θ (°) | Equivalents | X-ray F (electrons) | X-ray strength (strongest = 100) | Neutron F (fm) | Neutron strength (strongest = 100) |
| --- | --- | --- | --- | --- | --- | --- | --- |
| 0 0 1 | 11.5600 | 7.64 | 2 | 21.3 | 6.3 | 11.5 | 33.7 |
| 0 1 0 | 10.7516 | 8.22 | 2 | 77.5 | 71.9 | 20.1 | 89.3 |
| 0 1 1 | 8.3611 | 10.57 | 2 | 75.6 | 41.2 | 10.1 | 13.5 |
| 0 1 −1 | 7.4612 | 11.85 | 2 | 101.1 | 58.4 | 25.9 | 71.5 |
| 0 0 2 | 5.7800 | 15.32 | 2 | 60.6 | 12.5 | 14.1 | 12.8 |
| 0 2 0 | 5.3758 | 16.48 | 2 | 128.9 | 48.6 | 17.9 | 17.8 |
| 0 1 2 | 5.3510 | 16.55 | 2 | 115.8 | 38.9 | 24.4 | 32.6 |
| 1 0 0 | 5.2128 | 17.00 | 2 | 107.9 | 31.9 | 26.2 | 35.9 |
| 1 1 0 | 5.1822 | 17.10 | 2 | 69.9 | 13.3 | 18.1 | 16.9 |
| 0 2 1 | 5.1013 | 17.37 | 2 | 152.2 | 60.8 | 26.4 | 34.9 |
| 0 1 −2 | 4.8655 | 18.22 | 2 | 139.7 | 46.5 | 26.1 | 31.1 |
| 1 0 −1 | 4.6855 | 18.92 | 2 | 88.7 | 17.3 | 10.8 | 4.9 |
| 0 2 −1 | 4.6755 | 18.97 | 2 | 83.6 | 15.3 | 21.8 | 19.9 |
| 1 −1 0 | 4.3166 | 20.56 | 2 | 78.8 | 11.5 | 6.2 | 1.4 |
| 0 2 2 | 4.1805 | 21.24 | 2 | 43.1 | 3.2 | 23.1 | 18.1 |
| 1 2 1 | 4.1691 | 21.29 | 2 | 146.4 | 37.0 | 27.7 | 25.8 |
| 1 1 2 | 4.0496 | 21.93 | 2 | 166.2 | 44.8 | 21.0 | 14.0 |
| 1 −1 1 | 4.0254 | 22.06 | 2 | 185.1 | 54.9 | 27.8 | 24.3 |
| 1 0 2 | 3.9466 | 22.51 | 2 | 163.7 | 41.2 | 27.7 | 23.1 |
| 1 2 −1 | 3.8524 | 23.07 | 2 | 204.6 | 61.1 | 26.0 | 19.5 |
| 0 1 3 | 3.7659 | 23.61 | 2 | 132.0 | 24.2 | 7.3 | 1.5 |
| 1 1 −2 | 3.6921 | 24.08 | 2 | 273.8 | 100.0 | 29.2 | 22.5 |
| 0 3 0 | 3.5839 | 24.82 | 2 | 131.3 | 21.6 | 13.5 | 4.6 |
| 0 3 1 | 3.5388 | 25.14 | 2 | 205.6 | 51.5 | 30.3 | 22.3 |
| −1 1 2 | 3.4821 | 25.56 | 2 | 172.7 | 35.1 | 18.9 | 8.4 |
| 1 −1 2 | 3.4355 | 25.91 | 2 | 169.2 | 32.7 | 16.1 | 6.0 |
| 1 3 0 | 3.3331 | 26.72 | 2 | 50.7 | 2.8 | 24.7 | 13.2 |
| 1 3 1 | 3.3197 | 26.83 | 2 | 174.2 | 32.3 | 21.6 | 10.0 |
| −1 2 1 | 3.2805 | 27.16 | 2 | 138.8 | 20.0 | 28.0 | 16.5 |
| 1 1 3 | 3.2393 | 27.51 | 2 | 177.8 | 31.8 | 16.2 | 5.4 |
| 0 3 2 | 3.2139 | 27.74 | 2 | 176.7 | 30.9 | 15.1 | 4.6 |
| 1 −2 1 | 3.1991 | 27.87 | 2 | 179.6 | 31.6 | 1.6 | 0.1 |
| 1 3 −1 | 3.0972 | 28.80 | 2 | 119.9 | 13.1 | 10.7 | 2.2 |
| 1 2 3 | 3.0493 | 29.26 | 2 | 122.8 | 13.3 | 9.9 | 1.8 |
| 0 2 −3 | 2.9758 | 30.00 | 2 | 172.7 | 25.0 | 28.4 | 14.1 |
| −1 1 3 | 2.8949 | 30.86 | 2 | 144.6 | 16.5 | 27.6 | 12.6 |
| 0 0 4 | 2.8900 | 30.92 | 2 | 156.7 | 19.3 | 25.7 | 10.9 |
| 0 1 −4 | 2.7146 | 32.97 | 2 | 75.4 | 3.9 | 43.8 | 28.0 |
| 1 3 3 | 2.7007 | 33.14 | 2 | 95.1 | 6.1 | 42.4 | 26.0 |
| 0 4 1 | 2.6863 | 33.33 | 2 | 35.5 | 0.8 | 41.5 | 24.7 |
| 2 1 0 | 2.6781 | 33.43 | 2 | 142.1 | 13.4 | 9.0 | 1.1 |
| 1 4 1 | 2.6607 | 33.66 | 2 | 30.2 | 0.6 | 35.6 | 17.8 |
| 1 4 0 | 2.6504 | 33.79 | 2 | 118.4 | 9.1 | 45.2 | 28.5 |
| −1 3 1 | 2.6485 | 33.82 | 2 | 102.7 | 6.8 | 68.0 | 64.4 |
| 2 0 0 | 2.6064 | 34.38 | 2 | 168.6 | 17.7 | 18.9 | 4.8 |
| −1 2 3 | 2.5993 | 34.48 | 2 | 131.9 | 10.8 | 29.0 | 11.3 |
| 2 2 0 | 2.5911 | 34.59 | 2 | 64.9 | 2.6 | 46.4 | 28.7 |
| 2 2 1 | 2.5799 | 34.74 | 2 | 126.0 | 9.7 | 36.2 | 17.3 |
| 1 −3 1 | 2.5733 | 34.84 | 2 | 85.5 | 4.4 | 41.7 | 22.9 |
| 2 1 −1 | 2.5712 | 34.87 | 2 | 42.6 | 1.1 | 33.2 | 14.5 |
| 1 0 4 | 2.5694 | 34.89 | 2 | 86.4 | 4.5 | 40.3 | 21.4 |
| 0 4 −1 | 2.5548 | 35.10 | 2 | 64.3 | 2.5 | 45.0 | 26.3 |
| 0 4 2 | 2.5506 | 35.16 | 2 | 104.7 | 6.5 | 38.1 | 18.9 |
| 2 0 −1 | 2.5220 | 35.57 | 2 | 71.7 | 3.0 | 29.8 | 11.3 |
| 1 4 −1 | 2.5124 | 35.71 | 2 | 93.8 | 5.1 | 53.4 | 36.0 |
| 0 3 −3 | 2.4871 | 36.09 | 2 | 144.6 | 11.7 | 60.2 | 44.8 |
| 0 2 −4 | 2.4327 | 36.92 | 2 | 129.7 | 9.0 | 66.2 | 52.0 |
| 1 1 −4 | 2.4300 | 36.96 | 2 | 80.2 | 3.4 | 54.7 | 35.4 |
| −1 1 4 | 2.4172 | 37.16 | 2 | 31.5 | 0.5 | 47.8 | 26.8 |
| 2 0 2 | 2.4107 | 37.27 | 2 | 92.4 | 4.5 | 61.6 | 44.2 |
| 2 −1 0 | 2.4092 | 37.29 | 2 | 31.8 | 0.5 | 60.7 | 42.9 |
| 2 3 1 | 2.3889 | 37.62 | 2 | 117.4 | 7.1 | 38.3 | 16.8 |
| 0 3 4 | 2.3861 | 37.67 | 2 | 81.0 | 3.3 | 64.6 | 47.7 |
| 1 3 −3 | 2.3728 | 37.89 | 2 | 127.4 | 8.2 | 73.0 | 60.2 |
| 2 1 −2 | 2.3697 | 37.94 | 2 | 48.4 | 1.2 | 34.8 | 13.7 |
| 2 −1 1 | 2.3632 | 38.05 | 2 | 114.0 | 6.5 | 46.3 | 24.0 |
| −2 1 1 | 2.3540 | 38.20 | 2 | 26.7 | 0.4 | 94.7 | 100.0 |
| 0 4 −2 | 2.3377 | 38.48 | 2 | 69.5 | 2.4 | 44.6 | 21.9 |
| 0 4 3 | 2.3325 | 38.57 | 2 | 55.9 | 1.5 | 59.9 | 39.3 |
| 1 4 3 | 2.3316 | 38.58 | 2 | 94.7 | 4.3 | 72.5 | 57.5 |
| 0 1 5 | 2.3151 | 38.87 | 2 | 71.1 | 2.4 | 70.7 | 54.0 |
| 0 0 5 | 2.3120 | 38.92 | 2 | 97.2 | 4.5 | 81.1 | 70.8 |
| 2 3 2 | 2.2962 | 39.20 | 2 | 82.9 | 3.2 | 43.8 | 20.4 |
| 2 2 −2 | 2.2866 | 39.37 | 2 | 48.5 | 1.1 | 42.1 | 18.7 |
| 2 3 −1 | 2.2865 | 39.37 | 2 | 48.9 | 1.1 | 43.7 | 20.1 |
| 2 1 3 | 2.2722 | 39.63 | 2 | 108.6 | 5.4 | 62.4 | 40.7 |
| 1 2 −4 | 2.2680 | 39.71 | 2 | 98.4 | 4.4 | 33.2 | 11.5 |
| 2 2 3 | 2.2489 | 40.06 | 2 | 97.7 | 4.3 | 46.3 | 21.9 |
| −1 2 4 | 2.2474 | 40.09 | 2 | 47.3 | 1.0 | 53.7 | 29.5 |
| 2 −1 2 | 2.2315 | 40.39 | 2 | 84.6 | 3.1 | 37.5 | 14.2 |
| 0 2 5 | 2.2174 | 40.66 | 2 | 95.5 | 3.9 | 37.2 | 13.8 |
| −2 1 2 | 2.2161 | 40.68 | 2 | 124.0 | 6.6 | 55.6 | 30.7 |
| 0 1 −5 | 2.2093 | 40.81 | 2 | 96.0 | 3.9 | 54.3 | 29.2 |
| 1 −4 0 | 2.1922 | 41.14 | 2 | 122.9 | 6.3 | 46.7 | 21.3 |
| −1 4 1 | 2.1847 | 41.29 | 2 | 13.4 | 0.1 | 52.9 | 27.1 |
| 0 5 1 | 2.1586 | 41.81 | 2 | 48.8 | 1.0 | 38.4 | 14.0 |
| 0 5 0 | 2.1503 | 41.98 | 2 | 107.9 | 4.7 | 65.5 | 40.4 |
| 1 0 5 | 2.1440 | 42.11 | 2 | 100.8 | 4.1 | 68.7 | 44.1 |
| 2 3 3 | 2.1366 | 42.27 | 2 | 92.9 | 3.4 | 72.7 | 49.2 |
| 0 3 −4 | 2.1342 | 42.31 | 2 | 26.0 | 0.3 | 56.6 | 29.7 |
| −2 2 1 | 2.1271 | 42.46 | 2 | 152.4 | 9.1 | 36.8 | 12.5 |
| 1 5 2 | 2.1267 | 42.47 | 2 | 119.6 | 5.6 | 41.9 | 16.2 |
| 2 3 −2 | 2.1236 | 42.54 | 2 | 33.5 | 0.4 | 62.0 | 35.4 |
| 2 −2 1 | 2.1163 | 42.69 | 2 | 140.0 | 7.6 | 88.3 | 71.3 |
| −1 4 2 | 2.1040 | 42.95 | 2 | 119.1 | 5.4 | 67.0 | 40.6 |
| 1 4 4 | 2.0954 | 43.14 | 2 | 225.5 | 19.2 | 60.6 | 32.9 |
| 0 5 2 | 2.0947 | 43.15 | 2 | 214.6 | 17.4 | 59.9 | 32.1 |
| 1 5 −1 | 2.0856 | 43.35 | 2 | 109.8 | 4.5 | 71.0 | 44.8 |
| 2 4 2 | 2.0846 | 43.37 | 2 | 73.8 | 2.0 | 60.1 | 32.1 |
| 0 5 −1 | 2.0721 | 43.65 | 2 | 40.6 | 0.6 | 42.0 | 15.5 |
| 1 4 −3 | 2.0609 | 43.90 | 2 | 79.6 | 2.3 | 45.0 | 17.6 |
| 2 4 −1 | 2.0531 | 44.07 | 2 | 64.6 | 1.5 | 45.7 | 18.0 |
| −1 1 5 | 2.0501 | 44.14 | 2 | 182.4 | 11.9 | 83.4 | 59.9 |
| 2 1 4 | 2.0340 | 44.51 | 2 | 108.7 | 4.2 | 49.6 | 20.9 |
| −1 3 4 | 2.0322 | 44.55 | 2 | 65.2 | 1.5 | 46.5 | 18.4 |
| −2 2 2 | 2.0313 | 44.57 | 2 | 88.8 | 2.8 | 40.6 | 14.0 |
| 2 2 4 | 2.0248 | 44.72 | 2 | 99.9 | 3.5 | 73.7 | 45.8 |
| 2 0 4 | 1.9733 | 45.95 | 2 | 133.6 | 5.8 | 44.1 | 15.6 |
| 2 4 3 | 1.9699 | 46.04 | 2 | 131.7 | 5.7 | 86.9 | 60.6 |
| −1 2 5 | 1.9501 | 46.53 | 2 | 102.6 | 3.4 | 38.8 | 11.8 |
| 0 1 6 | 1.9350 | 46.92 | 2 | 102.7 | 3.3 | 51.9 | 20.9 |
| 2 3 −3 | 1.9347 | 46.93 | 2 | 218.8 | 15.0 | 73.7 | 42.1 |
| 0 0 6 | 1.9267 | 47.13 | 2 | 93.2 | 2.7 | 43.6 | 14.7 |
| 2 4 −2 | 1.9262 | 47.14 | 2 | 123.6 | 4.7 | 55.5 | 23.7 |
| 2 −3 0 | 1.9092 | 47.59 | 2 | 114.7 | 4.0 | 55.7 | 23.5 |
| 1 −3 4 | 1.9037 | 47.74 | 2 | 81.4 | 2.0 | 50.8 | 19.4 |
| 2 0 −4 | 1.8998 | 47.84 | 2 | 199.7 | 11.9 | 35.3 | 9.3 |
| 2 5 1 | 1.8996 | 47.85 | 2 | 28.6 | 0.2 | 50.6 | 19.2 |
| −2 3 1 | 1.8936 | 48.01 | 2 | 103.7 | 3.2 | 53.4 | 21.3 |
| 2 5 0 | 1.8854 | 48.23 | 2 | 96.9 | 2.8 | 44.1 | 14.4 |
| 2 −3 1 | 1.8739 | 48.55 | 2 | 158.1 | 7.2 | 54.9 | 22.1 |
| 2 −2 3 | 1.8719 | 48.60 | 2 | 230.0 | 15.3 | 59.3 | 25.7 |
| 0 4 −4 | 1.8653 | 48.78 | 2 | 65.9 | 1.2 | 51.2 | 19.0 |
| 2 5 2 | 1.8637 | 48.83 | 2 | 202.1 | 11.7 | 15.4 | 1.7 |
| 2 −1 4 | 1.8595 | 48.94 | 2 | 167.0 | 7.9 | 46.9 | 15.9 |
| 0 3 −5 | 1.8494 | 49.23 | 2 | 140.4 | 5.5 | 62.9 | 28.3 |
| 2 2 −4 | 1.8461 | 49.32 | 2 | 214.8 | 12.9 | 54.2 | 20.9 |
| 1 −5 0 | 1.8438 | 49.39 | 2 | 190.7 | 10.1 | 40.5 | 11.6 |
| 0 5 4 | 1.8275 | 49.86 | 2 | 41.3 | 0.5 | 55.5 | 21.6 |
| 2 4 4 | 1.8250 | 49.93 | 2 | 165.9 | 7.5 | 45.5 | 14.4 |
| 0 6 1 | 1.8021 | 50.61 | 2 | 161.1 | 6.8 | 57.0 | 22.2 |
| 2 −3 2 | 1.7955 | 50.81 | 2 | 80.6 | 1.7 | 41.3 | 11.6 |
| 3 2 1 | 1.7774 | 51.37 | 2 | 50.7 | 0.7 | 41.6 | 11.5 |
| 1 6 −1 | 1.7715 | 51.55 | 2 | 63.4 | 1.0 | 44.7 | 13.2 |
| 2 3 5 | 1.7602 | 51.90 | 2 | 177.0 | 7.8 | 43.2 | 12.2 |
| 0 2 −6 | 1.7516 | 52.18 | 2 | 75.1 | 1.4 | 44.3 | 12.8 |
| 1 −1 6 | 1.7502 | 52.22 | 2 | 179.4 | 7.9 | 49.9 | 16.2 |
| 3 0 0 | 1.7376 | 52.63 | 2 | 138.4 | 4.6 | 49.3 | 15.6 |
| 3 0 1 | 1.7280 | 52.95 | 2 | 48.2 | 0.6 | 42.7 | 11.6 |
| 3 3 2 | 1.6988 | 53.93 | 2 | 142.9 | 4.6 | 52.2 | 16.8 |
| 2 0 −5 | 1.6978 | 53.96 | 2 | 112.5 | 2.9 | 51.1 | 16.1 |
| 1 −3 5 | 1.6964 | 54.01 | 2 | 199.1 | 9.0 | 59.7 | 21.9 |
| 3 1 −2 | 1.6751 | 54.76 | 2 | 166.3 | 6.1 | 44.9 | 12.1 |
| 0 1 7 | 1.6609 | 55.26 | 2 | 125.1 | 3.4 | 48.0 | 13.6 |
| −2 3 4 | 1.6174 | 56.88 | 2 | 132.7 | 3.5 | 48.0 | 13.0 |
| 1 2 7 | 1.6071 | 57.28 | 2 | 217.9 | 9.4 | 49.1 | 13.5 |
| 1 7 −1 | 1.5344 | 60.27 | 2 | 153.4 | 4.2 | 53.9 | 15.0 |
| 1 2 8 | 1.4221 | 65.60 | 2 | 84.5 | 1.0 | 50.9 | 11.8 |
| 1 6 6 | 1.4215 | 65.62 | 2 | 75.2 | 0.8 | 57.6 | 15.1 |
| −2 3 6 | 1.3788 | 67.93 | 2 | 160.7 | 3.5 | 58.2 | 14.8 |

### Limits

As a test, six supercells were drawn from the harmonic phonons' own distribution of displacements, with zero-point motion. This is the rms force that the harmonic constants miss in them, as a share of the whole, at the first of 100, 300 and 600 K where it passes 40%. The test's supercell is smaller than the phonons', and has harmonic constants of its own. A large share need not shift an element's mean frequency much.

| T (K) | All atoms of F2 | F | Ti | Co | Sb | Yb | Au |
| --- | --- | --- | --- | --- | --- | --- | --- |
| 600 | 73% | 72% | 45% | 46% | 42% | 97% | 47% |

Texture, absorption, anomalous scattering and diffuse scattering are left out. The peaks' angles have no error bar, since the learned potential's relaxed structure is too far from DFT's for their lines to be compared. Each ordering is periodic, so lines that come only from its order would be weaker, broader or absent in a disordered sample. The neutron pattern is the nuclei's alone, with no magnetic lines. For these phonons DFT's structure of F2 was relaxed afresh in the learned potential, which changed it by 3.1% in volume and up to 0.32 Å in an atom's place. Only the thermal motion and expansion come from the result, which can differ from the search's structure too. With the force constants interpolated between the supercell's own wave vectors, F2 has imaginary modes down to 0.13i THz, which are left out of any sum that meets them. At q = (0, 0, 1/6) in the conventional cell's reciprocal axes, interpolation gives 0.13i THz, and a supercell that holds that wave vector gives 0.20 THz. So that mode is an artefact of the interpolation. In F2 73% of the rms force at 600 K isn't harmonic, so its values at that temperature and above are rough. No separate long-range electric term is added to the phonons, so the splitting of longitudinal from transverse optical modes is missing at Γ and rough near it. Fluorescence from Co would raise the background at this wavelength (copper Kα₁).

## Local structure and the atoms' vibrations of polymorph F2

The phonons here are calculated in the learned interatomic potential that was used for the structure search.

Total scattering and X-ray absorption fine structure see distances between atoms, blurred by vibration. Neighbours tend to move together, so the blur is less than their separate motions would give. For two atoms joined by the unit vector d, the mean square relative displacement is σ² = d·U₁·d + d·U₂·d − 2⟨(d·u₁)(d·u₂)⟩, where U is an atom's own mean square displacement and the last term is summed over all the phonons with their phases.

Polymorph F2's values are those of ordering F2-1 (P1, 46 atoms) alone. It stands for 100% of the weight at 300 K, which is its own and that of any other orderings that weren't calculated and are assigned to it. It is periodic, so disorder among the sites isn't included.

### Polymorph F2

The phonons are the learned potential's, from a supercell of 2990 atoms and a mesh of 12×6×6 wave vectors. Distances are those of its static structure, with no thermal expansion.

#### Near contacts

Each row is a set of contacts that symmetry makes equal, in the first shell of its two elements. Two elements are listed if their shortest distance is within 1.25 times the larger of their nearest-neighbour distances. A shell ends at the widest gap in their distances that begins within 1.35 times the shortest. σ² is in Å². The last column is the share of the two atoms' separate motion at 300 K that their moving together removes.

| Pair | Length (Å) | In the primitive cell | σ² at 20 K | σ² at 100 K | σ² at 200 K | σ² at 300 K | σ² at 450 K | σ² at 600 K | Correlation |
| --- | --- | --- | --- | --- | --- | --- | --- | --- | --- |
| Ti–F | 1.713 | 1 | 0.0015 | 0.0015 | 0.0016 | 0.0016 | 0.0018 | 0.0021 | 95% |
| Ti–F | 1.723 | 1 | 0.0016 | 0.0016 | 0.0016 | 0.0017 | 0.0019 | 0.0022 | 93% |
| Ti–F | 1.733 | 1 | 0.0016 | 0.0016 | 0.0016 | 0.0017 | 0.0020 | 0.0023 | 93% |
| Ti–F | 1.733 | 1 | 0.0016 | 0.0016 | 0.0016 | 0.0017 | 0.0019 | 0.0023 | 92% |
| Ti–F | 1.734 | 1 | 0.0016 | 0.0016 | 0.0016 | 0.0017 | 0.0019 | 0.0022 | 94% |
| Ti–F | 1.741 | 1 | 0.0017 | 0.0017 | 0.0017 | 0.0018 | 0.0020 | 0.0024 | 95% |
| Ti–F | 1.747 | 1 | 0.0016 | 0.0016 | 0.0017 | 0.0017 | 0.0020 | 0.0023 | 94% |
| Ti–F | 1.778 | 1 | 0.0018 | 0.0019 | 0.0019 | 0.0020 | 0.0024 | 0.0029 | 93% |
| Ti–F | 1.801 | 1 | 0.0019 | 0.0019 | 0.0020 | 0.0021 | 0.0025 | 0.0030 | 94% |
| Ti–F | 1.825 | 1 | 0.0021 | 0.0021 | 0.0022 | 0.0024 | 0.0029 | 0.0035 | 90% |
| Ti–F | 1.835 | 1 | 0.0021 | 0.0021 | 0.0022 | 0.0024 | 0.0030 | 0.0036 | 90% |
| Ti–F | 1.840 | 1 | 0.0021 | 0.0021 | 0.0022 | 0.0025 | 0.0030 | 0.0036 | 89% |
| Ti–F | 1.849 | 1 | 0.0022 | 0.0022 | 0.0023 | 0.0026 | 0.0031 | 0.0038 | 88% |
| Ti–F | 1.861 | 1 | 0.0022 | 0.0022 | 0.0023 | 0.0026 | 0.0032 | 0.0039 | 88% |
| Ti–F | 1.861 | 1 | 0.0023 | 0.0024 | 0.0025 | 0.0029 | 0.0036 | 0.0045 | 87% |
| Ti–F | 1.864 | 1 | 0.0022 | 0.0022 | 0.0024 | 0.0027 | 0.0033 | 0.0041 | 87% |
| Ti–F | 1.866 | 1 | 0.0023 | 0.0023 | 0.0024 | 0.0028 | 0.0034 | 0.0042 | 86% |
| Ti–F | 1.866 | 1 | 0.0023 | 0.0023 | 0.0025 | 0.0028 | 0.0035 | 0.0044 | 89% |
| Ti–F | 1.882 | 1 | 0.0024 | 0.0024 | 0.0026 | 0.0030 | 0.0037 | 0.0046 | 87% |
| Ti–F | 1.882 | 1 | 0.0023 | 0.0023 | 0.0025 | 0.0028 | 0.0036 | 0.0044 | 86% |
| Ti–F | 1.884 | 1 | 0.0023 | 0.0023 | 0.0025 | 0.0029 | 0.0036 | 0.0044 | 86% |
| Ti–F | 1.901 | 1 | 0.0025 | 0.0025 | 0.0027 | 0.0032 | 0.0041 | 0.0050 | 88% |
| Ti–F | 1.904 | 1 | 0.0025 | 0.0025 | 0.0028 | 0.0033 | 0.0042 | 0.0052 | 86% |
| Ti–F | 1.906 | 1 | 0.0024 | 0.0025 | 0.0028 | 0.0032 | 0.0041 | 0.0051 | 86% |
| Ti–F | 1.910 | 1 | 0.0025 | 0.0025 | 0.0028 | 0.0032 | 0.0041 | 0.0052 | 88% |
| Ti–F | 1.932 | 1 | 0.0026 | 0.0026 | 0.0029 | 0.0034 | 0.0044 | 0.0054 | 90% |
| Ti–F | 1.956 | 1 | 0.0027 | 0.0027 | 0.0031 | 0.0037 | 0.0048 | 0.0060 | 86% |
| Ti–F | 1.961 | 1 | 0.0027 | 0.0028 | 0.0032 | 0.0039 | 0.0051 | 0.0064 | 86% |
| Ti–F | 1.962 | 1 | 0.0028 | 0.0029 | 0.0033 | 0.0039 | 0.0051 | 0.0065 | 85% |
| Ti–F | 1.969 | 1 | 0.0027 | 0.0028 | 0.0031 | 0.0038 | 0.0049 | 0.0062 | 86% |
| Ti–F | 1.984 | 1 | 0.0028 | 0.0029 | 0.0033 | 0.0040 | 0.0053 | 0.0067 | 82% |
| Ti–F | 1.994 | 1 | 0.0028 | 0.0029 | 0.0034 | 0.0042 | 0.0056 | 0.0071 | 87% |
| Ti–F | 1.994 | 1 | 0.0029 | 0.0031 | 0.0036 | 0.0045 | 0.0060 | 0.0076 | 79% |
| Ti–F | 2.010 | 1 | 0.0030 | 0.0031 | 0.0037 | 0.0046 | 0.0062 | 0.0079 | 82% |
| Ti–F | 2.030 | 1 | 0.0030 | 0.0033 | 0.0040 | 0.0050 | 0.0067 | 0.0086 | 81% |
| Ti–F | 2.085 | 1 | 0.0035 | 0.0039 | 0.0051 | 0.0066 | 0.0091 | 0.0118 | 77% |
| Co–F | 1.986 | 1 | 0.0028 | 0.0030 | 0.0036 | 0.0046 | 0.0061 | 0.0079 | 79% |
| Co–F | 2.005 | 1 | 0.0030 | 0.0032 | 0.0039 | 0.0049 | 0.0067 | 0.0086 | 78% |
| Co–F | 2.016 | 1 | 0.0030 | 0.0033 | 0.0041 | 0.0052 | 0.0071 | 0.0092 | 78% |
| Co–F | 2.016 | 1 | 0.0029 | 0.0032 | 0.0041 | 0.0052 | 0.0071 | 0.0092 | 76% |
| Co–F | 2.032 | 1 | 0.0031 | 0.0034 | 0.0044 | 0.0056 | 0.0077 | 0.0099 | 77% |
| Co–F | 2.081 | 1 | 0.0034 | 0.0039 | 0.0054 | 0.0071 | 0.0099 | 0.0129 | 71% |
| Sb–F | 1.836 | 1 | 0.0014 | 0.0014 | 0.0015 | 0.0015 | 0.0018 | 0.0021 | 95% |
| Sb–F | 1.846 | 1 | 0.0015 | 0.0015 | 0.0015 | 0.0016 | 0.0018 | 0.0022 | 93% |
| Sb–F | 1.847 | 1 | 0.0015 | 0.0015 | 0.0015 | 0.0016 | 0.0019 | 0.0022 | 95% |
| Sb–F | 1.869 | 1 | 0.0016 | 0.0016 | 0.0017 | 0.0019 | 0.0022 | 0.0027 | 95% |
| Sb–F | 1.965 | 1 | 0.0021 | 0.0021 | 0.0023 | 0.0027 | 0.0034 | 0.0042 | 93% |
| Sb–F | 1.965 | 1 | 0.0020 | 0.0021 | 0.0023 | 0.0027 | 0.0034 | 0.0043 | 89% |
| Yb–F | 2.157 | 1 | 0.0026 | 0.0028 | 0.0034 | 0.0044 | 0.0060 | 0.0077 | 83% |
| Yb–F | 2.159 | 1 | 0.0026 | 0.0028 | 0.0035 | 0.0044 | 0.0060 | 0.0078 | 83% |
| Yb–F | 2.182 | 1 | 0.0025 | 0.0027 | 0.0034 | 0.0044 | 0.0060 | 0.0077 | 77% |
| Yb–F | 2.197 | 1 | 0.0028 | 0.0032 | 0.0041 | 0.0054 | 0.0075 | 0.0097 | 82% |
| Yb–F | 2.215 | 1 | 0.0028 | 0.0031 | 0.0040 | 0.0053 | 0.0073 | 0.0094 | 78% |
| Yb–F | 2.251 | 1 | 0.0029 | 0.0033 | 0.0046 | 0.0061 | 0.0085 | 0.0110 | 72% |
| Yb–F | 2.264 | 1 | 0.0030 | 0.0036 | 0.0051 | 0.0068 | 0.0096 | 0.0125 | 75% |
| Yb–F | 2.851 | 1 | 0.0069 | 0.0167 | 0.0311 | 0.0458 | 0.0681 | 0.0904 | −4% |
| Au–F | 2.063 | 1 | 0.0022 | 0.0024 | 0.0028 | 0.0035 | 0.0046 | 0.0059 | 85% |
| Au–F | 2.084 | 1 | 0.0023 | 0.0025 | 0.0031 | 0.0039 | 0.0053 | 0.0068 | 84% |
| Au–F | 2.130 | 1 | 0.0026 | 0.0028 | 0.0036 | 0.0046 | 0.0063 | 0.0081 | 78% |
| Au–F | 2.168 | 1 | 0.0028 | 0.0033 | 0.0044 | 0.0058 | 0.0081 | 0.0106 | 73% |
| Au–F | 2.613 | 1 | 0.0043 | 0.0066 | 0.0109 | 0.0156 | 0.0228 | 0.0302 | 51% |
| Au–F | 2.685 | 1 | 0.0054 | 0.0091 | 0.0157 | 0.0227 | 0.0334 | 0.0442 | 43% |

Where a shell is narrow, a measurement sees its thermal σ² and the static variance of its lengths added together. By kind, and split at any gap of over 0.2 Å, these are:

| Pair | Contacts in the primitive cell | Mean length (Å) | Static variance (Å²) | Thermal σ² at 20 K (Å²) | At 300 K | Range of lengths (Å) | Range of σ² at 300 K |
| --- | --- | --- | --- | --- | --- | --- | --- |
| Ti–F | 36 | 1.875 | 0.0092 | 0.0023 | 0.0030 | 1.713 to 2.085 | 0.0016 to 0.0066 |
| Co–F | 6 | 2.023 | 0.0009 | 0.0030 | 0.0054 | 1.986 to 2.081 | 0.0046 to 0.0071 |
| Sb–F | 6 | 1.888 | 0.0031 | 0.0017 | 0.0020 | 1.836 to 1.965 | 0.0015 to 0.0027 |
| Yb–F from 2.16 Å | 7 | 2.204 | 0.0015 | 0.0027 | 0.0052 | 2.157 to 2.264 | 0.0044 to 0.0068 |
| Yb–F from 2.85 Å | 1 | 2.851 | 0.0000 | 0.0069 | 0.0458 | 2.851 to 2.851 | 0.0458 to 0.0458 |
| Au–F from 2.06 Å | 4 | 2.111 | 0.0017 | 0.0025 | 0.0045 | 2.063 to 2.168 | 0.0035 to 0.0058 |
| Au–F from 2.61 Å | 2 | 2.649 | 0.0013 | 0.0049 | 0.0191 | 2.613 to 2.685 | 0.0156 to 0.0227 |

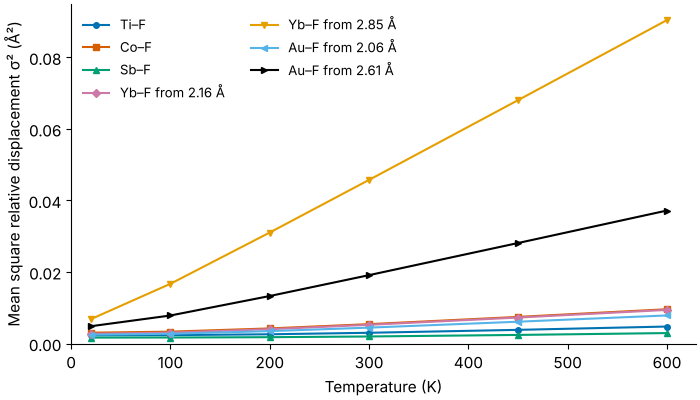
The mean σ² of each kind of near contact in F2. A stiff bond has a small value that rises slowly.

#### Pair distribution

Every pair within 13.5 Å adds a Gaussian of variance σ² at its distance. With ρᵢⱼ(r) the pairs of two elements per Å and per atom, each counted from both of its atoms, ρ the atoms per Å³ and w an element's weight, G(r) = Σ wᵢ·wⱼ·ρᵢⱼ(r)/(⟨w⟩²·r) − 4πr·ρ. Here ρ = 1/14.772. For X-rays w is taken as the atomic number, and for neutrons it is the natural element's scattering length in pymatgen's table. That length is negative for Ti, whose pairs with the other elements give negative peaks. At 300 K, in 1/Å²:

| r (Å) | X-rays | neutrons |
| --- | --- | --- |
| 1.20 | −1.02 | −1.02 |
| 1.30 | −1.11 | −1.11 |
| 1.40 | −1.19 | −1.19 |
| 1.50 | −1.28 | −1.28 |
| 1.60 | −1.35 | −1.37 |
| 1.70 | −0.22 | −2.71 |
| 1.80 | 1.43 | −2.86 |
| 1.90 | 2.42 | −3.27 |
| 2.00 | 1.51 | −1.78 |
| 2.10 | 1.29 | 0.13 |
| 2.20 | 0.80 | 0.80 |
| 2.30 | −0.94 | −0.69 |
| 2.40 | −1.53 | −0.59 |
| 2.50 | −0.86 | 2.34 |
| 2.60 | 0.04 | 5.95 |
| 2.70 | 0.01 | 6.13 |
| 2.80 | −0.79 | 3.43 |
| 2.90 | −1.50 | 1.11 |
| 3.00 | −1.91 | −0.17 |
| 3.10 | −2.16 | −0.90 |
| 3.20 | −2.30 | −1.31 |
| 3.30 | −2.31 | −1.54 |
| 3.40 | −2.17 | −1.64 |
| 3.50 | −1.81 | −1.62 |
| 3.60 | −1.03 | −1.31 |
| 3.70 | 0.52 | −0.43 |
| 3.80 | 2.09 | −0.71 |
| 3.90 | 2.65 | −1.15 |
| 4.00 | 3.07 | −1.22 |
| 4.10 | 1.86 | −0.61 |
| 4.20 | 0.64 | −0.17 |
| 4.30 | 0.59 | −0.14 |
| 4.40 | 0.79 | −0.02 |
| 4.50 | 1.04 | 0.23 |
| 4.60 | 0.83 | 0.40 |
| 4.70 | 0.04 | 0.43 |
| 4.80 | −0.74 | 0.42 |
| 4.90 | −1.09 | 0.51 |
| 5.00 | −1.09 | 0.70 |
| 5.10 | −0.90 | 0.92 |
| 5.20 | −0.28 | 1.13 |
| 5.30 | 1.04 | 1.28 |
| 5.40 | 1.60 | 0.94 |
| 5.50 | 0.62 | 0.18 |
| 5.60 | 0.02 | −0.19 |
| 5.70 | 0.22 | −0.21 |
| 5.80 | 0.17 | −0.45 |
| 5.90 | −0.20 | −0.76 |
| 6.00 | −0.31 | −0.71 |
| 6.10 | −0.26 | −0.41 |
| 6.20 | −0.40 | −0.16 |
| 6.30 | −0.65 | −0.05 |
| 6.40 | −0.74 | −0.11 |
| 6.50 | −0.66 | −0.24 |
| 6.60 | −0.46 | −0.33 |
| 6.70 | −0.18 | −0.31 |
| 6.80 | 0.09 | −0.19 |
| 6.90 | 0.17 | −0.07 |
| 7.00 | 0.05 | 0.02 |
| 7.10 | −0.18 | 0.05 |
| 7.20 | −0.46 | 0.03 |
| 7.30 | −0.71 | 0.02 |
| 7.40 | −0.71 | 0.05 |
| 7.50 | −0.31 | 0.16 |
| 7.60 | 0.10 | 0.30 |
| 7.70 | 0.29 | 0.40 |
| 7.80 | 0.81 | 0.47 |
| 7.90 | 1.07 | 0.40 |
| 8.00 | 0.60 | 0.12 |

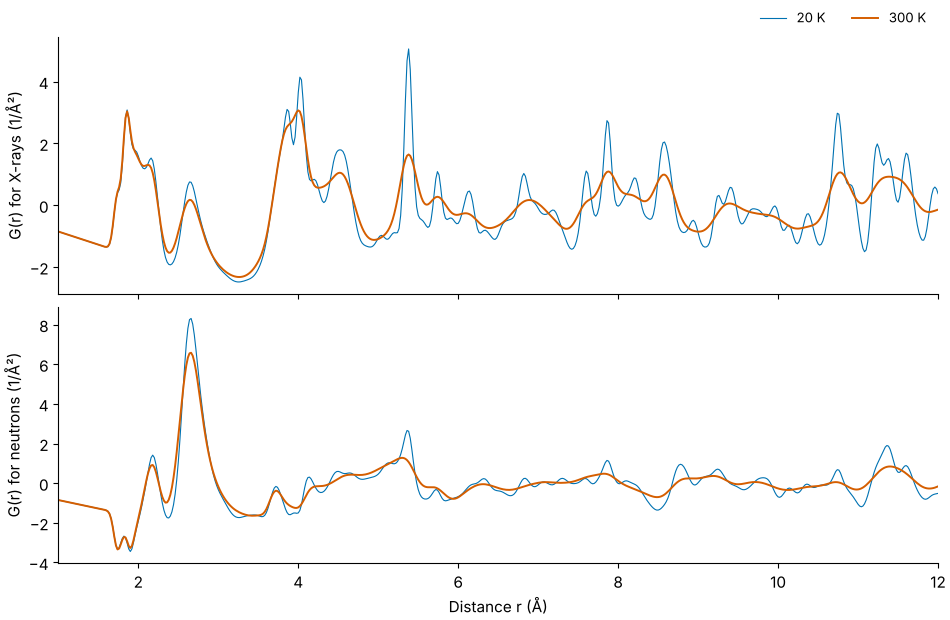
The reduced pair distribution function of F2 at 20 and 300 K, weighted for X-rays and for neutrons. The peaks' widths come from harmonic vibration alone, with no instrument's blur.

#### Kinetic energies and isotopes

An atom's kinetic energy K is half of its share of every mode's energy, and its mean force constant is its mass times its mean square angular frequency. K exceeds the classical 3kT/2 by an amount that, when hot, goes as the force constant over the mass, so among one element's sites the stiffest draws the heavy isotopes most. Modes too soft to count elsewhere are given their classical energy here. For a nominal isotope one unit heavier than the element's mean mass m, whether or not it has one, ln β = (K/kT − 3/2)/(m + 1), to first order in the mass. For the first site below at 300 K that is (48.010/25.852 − 1.5)/(19.00 + 1) = 17.86×10⁻³. Between two phases at equilibrium the difference of their 1000 ln β is the vibrational part of the fractionation, per thousand. In the heaviest elements the nucleus's size matters more.

| Element | Atoms | Nearest neighbour (Å) | K at 20 K (meV) | K at 300 K | K at 600 K | Force constant (N/m) | 1000 ln β at 300 K | At 600 K |
| --- | --- | --- | --- | --- | --- | --- | --- | --- |
| F | 1 | 1.910 | 30.293 | 48.010 | 82.468 | 151 | 17.86 | 4.75 |
| F | 1 | 1.961 | 29.000 | 47.185 | 81.998 | 137 | 16.26 | 4.30 |
| F | 1 | 1.904 | 30.179 | 48.047 | 82.492 | 152 | 17.93 | 4.77 |
| F | 1 | 1.741 | 29.480 | 49.408 | 83.490 | 187 | 20.56 | 5.74 |
| F | 1 | 1.864 | 28.149 | 47.362 | 82.159 | 142 | 16.60 | 4.45 |
| F | 1 | 1.866 | 28.835 | 47.312 | 82.106 | 140 | 16.51 | 4.40 |
| F | 1 | 1.965 | 30.792 | 48.168 | 82.532 | 153 | 18.16 | 4.81 |
| F | 1 | 1.869 | 30.430 | 49.100 | 83.179 | 175 | 19.97 | 5.44 |
| F | 1 | 1.836 | 31.429 | 50.345 | 83.973 | 201 | 22.37 | 6.21 |
| F | 1 | 1.846 | 31.707 | 50.101 | 83.798 | 195 | 21.90 | 6.04 |
| F | 1 | 1.965 | 31.140 | 48.459 | 82.705 | 159 | 18.73 | 4.98 |
| F | 1 | 1.847 | 31.477 | 50.003 | 83.733 | 193 | 21.71 | 5.97 |
| F | 1 | 1.932 | 27.790 | 46.600 | 81.690 | 127 | 15.13 | 4.00 |
| F | 1 | 1.956 | 26.831 | 46.599 | 81.719 | 128 | 15.13 | 4.03 |
| F | 1 | 1.882 | 27.056 | 46.799 | 81.842 | 132 | 15.51 | 4.15 |
| F | 1 | 1.825 | 27.560 | 47.410 | 82.225 | 145 | 16.70 | 4.52 |
| F | 1 | 1.884 | 27.925 | 47.102 | 82.004 | 137 | 16.10 | 4.30 |
| F | 1 | 1.984 | 27.037 | 46.161 | 81.441 | 119 | 14.28 | 3.76 |
| F | 1 | 1.733 | 28.680 | 49.326 | 83.473 | 187 | 20.40 | 5.72 |
| F | 1 | 1.713 | 30.083 | 50.348 | 84.121 | 208 | 22.38 | 6.35 |
| F | 1 | 1.723 | 29.219 | 49.629 | 83.679 | 194 | 20.99 | 5.92 |
| F | 1 | 1.801 | 26.466 | 47.310 | 82.215 | 145 | 16.50 | 4.51 |
| F | 1 | 1.733 | 28.827 | 49.409 | 83.532 | 189 | 20.56 | 5.78 |
| F | 1 | 1.849 | 28.594 | 47.610 | 82.303 | 147 | 17.08 | 4.59 |
| F | 1 | 1.747 | 29.627 | 49.606 | 83.609 | 191 | 20.94 | 5.85 |
| F | 1 | 1.734 | 29.002 | 49.429 | 83.539 | 189 | 20.60 | 5.79 |
| F | 1 | 1.778 | 27.448 | 47.900 | 82.559 | 156 | 17.64 | 4.84 |
| F | 1 | 1.906 | 30.689 | 48.193 | 82.572 | 155 | 18.21 | 4.85 |
| F | 1 | 1.866 | 28.151 | 47.037 | 81.953 | 136 | 15.98 | 4.25 |
| F | 1 | 1.882 | 28.932 | 47.314 | 82.100 | 140 | 16.51 | 4.39 |
| F | 1 | 1.901 | 27.462 | 47.010 | 81.957 | 136 | 15.92 | 4.26 |
| F | 1 | 1.969 | 27.462 | 46.444 | 81.598 | 124 | 14.83 | 3.91 |
| F | 1 | 1.861 | 27.409 | 47.410 | 82.219 | 145 | 16.70 | 4.51 |
| F | 1 | 1.840 | 27.774 | 47.563 | 82.311 | 148 | 16.99 | 4.60 |
| F | 1 | 1.861 | 27.300 | 46.923 | 81.909 | 134 | 15.75 | 4.21 |
| F | 1 | 1.835 | 28.497 | 47.744 | 82.393 | 150 | 17.34 | 4.68 |
| Ti | 1 | 1.723 | 35.703 | 51.748 | 84.664 | 559 | 10.27 | 2.81 |
| Ti | 1 | 1.747 | 34.635 | 51.625 | 84.651 | 560 | 10.17 | 2.81 |
| Ti | 1 | 1.733 | 34.834 | 51.765 | 84.755 | 569 | 10.28 | 2.85 |
| Ti | 1 | 1.741 | 35.142 | 51.733 | 84.679 | 561 | 10.25 | 2.82 |
| Ti | 1 | 1.733 | 35.196 | 51.422 | 84.465 | 543 | 10.01 | 2.73 |
| Ti | 1 | 1.713 | 35.385 | 51.539 | 84.553 | 551 | 10.10 | 2.77 |
| Co | 1 | 1.986 | 20.606 | 43.052 | 79.758 | 208 | 2.76 | 0.71 |
| Sb | 1 | 1.836 | 23.325 | 46.557 | 81.836 | 858 | 2.45 | 0.67 |
| Yb | 1 | 2.157 | 12.675 | 40.652 | 78.516 | 266 | 0.42 | 0.11 |
| Au | 1 | 2.063 | 10.052 | 40.175 | 78.275 | 227 | 0.27 | 0.07 |

### Limits

As a test, six supercells were drawn from the harmonic phonons' own distribution of displacements, with zero-point motion. This is the rms force that the harmonic constants miss in them, as a share of the whole, at the first of 100, 300 and 600 K where it passes 40%. The test's supercell is smaller than the phonons', and has harmonic constants of its own. A large share need not shift an element's mean frequency much.

| T (K) | All atoms of F2 | F | Ti | Co | Sb | Yb | Au |
| --- | --- | --- | --- | --- | --- | --- | --- |
| 600 | 73% | 72% | 45% | 46% | 42% | 97% | 47% |

The motion is harmonic, so the peaks are symmetric. These values have no error bar of their own. For these phonons DFT's structure of F2 was relaxed afresh in the learned potential, which changed it by 3.1% in volume and up to 0.32 Å in an atom's place. The phonons are those of the result, which can differ from the search's structure too. With the force constants interpolated between the supercell's own wave vectors, F2 has imaginary modes down to 0.13i THz, which are left out of any sum that meets them. At q = (0, 0, 1/6) in the conventional cell's reciprocal axes, interpolation gives 0.13i THz, and a supercell that holds that wave vector gives 0.20 THz. So that mode is an artefact of the interpolation. The potential has no spins, so magnetic order, its heat capacity and its coupling to the lattice are left out. In F2 73% of the rms force at 600 K isn't harmonic, so its values at that temperature and above are rough. No separate long-range electric term is added to the phonons, so the splitting of longitudinal from transverse optical modes is missing at Γ and rough near it.

## Optical properties of YbTi6CoSbAuF36 in polymorph F2

Values are for ordering F2-1 (P1) alone. It stands for 100% of this polymorph's weight at 300 K, which includes any orderings that have no DFT of their own.

#### Set-up

The cell has 46 atoms, and these vectors in Å, which fix the axes x, y and z and all fractional coordinates: a₁ = (5.3380, 0.0000, 0.0000); a₂ = (2.6409, 10.7759, 0.0000); a₃ = (0.8226, 1.3040, 11.4609). The ground state is that of r²SCAN+rVV10 in VASP, at 600 eV on a 3×2×2 mesh, with 399 valence electrons. A Hubbard U − J of 3.7 eV on the d shell of Co and 5 eV on the f shell of Yb is added, as calculated in VASP for this composition (for Co chosen within the range tried to match half of HSE06's gap; for Yb chosen within the range tried to match HSE06's moment), and the structure is kept as it was relaxed, without a U and with the relaxation's own spins. The spins are in the lowest collinear order that was found for a cell of 46 atoms, with opposed sublattices.

```
       N       E                     dE             d eps       ncg     rms          rms(c)
DAV:   1    -0.462845211102E+03   -0.46285E+03   -0.44601E-03 13300   0.330E-01    0.304E-01
DAV:   2    -0.462845261220E+03   -0.50119E-04   -0.50626E-04  9670   0.111E-01    0.293E-01
DAV:   3    -0.462845272046E+03   -0.10826E-04   -0.81806E-05  6820   0.900E-02    0.214E-01
DAV:   4    -0.462845282133E+03   -0.10087E-04   -0.33809E-05  5890   0.107E-01    0.669E-02
DAV:   5    -0.462845284124E+03   -0.19910E-05   -0.27144E-05  5710   0.602E-02
   1 F= -.46284528E+03 E0= -.46284528E+03  d E =-.854566E-28  mag=     3.0000
```

Its density was then held while many empty bands were found on other meshes. ε₂ is the sum of the squared dipoles of all the vertical transitions at each energy, broadened by Gaussians of 0.1 eV, since tetrahedra need too much memory in so large a cell. This treats electrons and holes as independent, so it has no excitons, no local fields and no transitions that need a phonon. These are the optical run's main settings.

```
ENCUT = 600
NBANDS = 392
ISMEAR = 0
SIGMA = 0.1
ISPIN = 2
LDAU = True
LDAUL = -1 -1 2 -1 3 -1
LDAUU = 0.0 0.0 3.7 0.0 5.0 0.0
METAGGA = R2SCAN
LUSE_VDW = True
BPARAM = 11.95
CPARAM = 0.0093
ICHARG = 11
LOPTICS = True
OMEGAMAX = 120
NEDOS = 12001
CSHIFT = 1e-06
```

#### Convergence

On the 3×1×1 mesh VASP's real part begins with the static tensor:

```
  frequency dependent      REAL DIELECTRIC FUNCTION (independent particle, no local field effects) density-density
     E(ev)        X           Y           Z
    0.000000    2.567924    2.529740    2.500216
```

On the 4×2×2 mesh VASP's real part begins with the static tensor:

```
  frequency dependent      REAL DIELECTRIC FUNCTION (independent particle, no local field effects) density-density
     E(ev)        X           Y           Z
    0.000000    2.584423    2.544751    2.517734
```

| Mesh | Distinct points | Bands | Complete to (eV) | Least direct gap (eV) | ε₁(0) along x | Along y | Along z | Mean |
| --- | --- | --- | --- | --- | --- | --- | --- | --- |
| 3×1×1 | 2 | 400 | 27.19 | 1.091 | 2.568 | 2.530 | 2.500 | 2.532 |
| 4×2×2 | 12 | 420 | 28.87 | 1.090 | 2.584 | 2.545 | 2.518 | 2.549 |

A run is complete up to its top band's lowest level, measured from the valence top. VASP rounds the number of bands up to suit its processors, so two meshes can have unlike numbers. The finer mesh is the one used from here on. As a check, the static limit was also summed directly from the dipoles at the mesh's points, as ε = 1 + (8π e²/V) Σ w r²/ΔE, where r² is the squared dipole as a mean over x, y and z, with e² = 14.400 eV Å, V = 659.25 Å³ and w each point's weight with its spins. That gives 2.549, against 2.549 from VASP. Up to 25 eV, where both runs are complete, this sum is 2.403 on the coarser mesh and 2.402 on the finer. The table shows how this sum and the oscillator strengths build up with the transitions' energy.

| Up to (eV) | ε₁(0) so far | Electrons' worth of strength |
| --- | --- | --- |
| 2 | 1.001 | 0.00 |
| 3 | 1.009 | 0.03 |
| 4 | 1.040 | 0.20 |
| 5 | 1.100 | 0.79 |
| 6 | 1.237 | 2.91 |
| 7 | 1.522 | 8.52 |
| 8 | 1.627 | 11.31 |
| 9 | 1.739 | 15.21 |
| 10 | 1.883 | 21.41 |
| 12 | 2.027 | 29.49 |
| 14 | 2.112 | 36.36 |
| 16 | 2.176 | 43.15 |
| 18 | 2.233 | 51.09 |
| 20 | 2.286 | 60.24 |
| 22 | 2.335 | 70.46 |
| 24 | 2.381 | 82.25 |
| 26 | 2.422 | 94.37 |
| 28 | 2.457 | 106.34 |
| 30 | 2.482 | 116.59 |
| all | 2.549 | 162.49 |

A complete set of bands would give about the cell's 399 electrons, so 237 are missing, all in transitions above 28.87 eV. One electron's strength at the energy ΔE adds (4π e² ħ²/mV)/ΔE² = 2.09 eV²/ΔE² to the static permittivity. So the permittivity here is too low, by at most 237 × 2.09/28.87² = 0.59, and by less as far as those transitions lie higher.

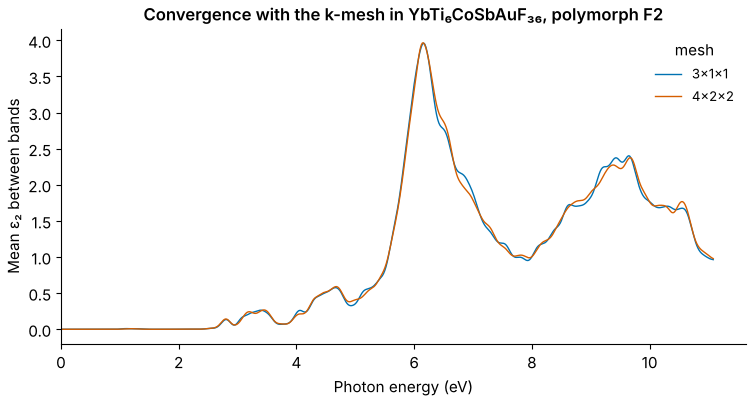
The mean ε₂ of transitions between bands on each k-mesh, as calculated, with no shift and no further smoothing.

#### The gap

The band edges were sought on the finer mesh and in a further run at the held density, at Γ and at the points where the band edges lay without a U. These are VASP's levels in eV round the gap, where the edges and the least direct gap lie.

```
 spin component 2
 k-point    12 :       0.5000    0.5000    0.5000
  band No.  band energies     occupation
    197      -0.4012      1.00000
    198      -0.3509      1.00000
    199       0.9795      0.00000
    200       2.3948      0.00000
 spin component 2
 k-point     3 :       0.0000    0.0000    0.0000
  band No.  band energies     occupation
    197      -0.4538      1.00000
    198      -0.3793      1.00000
    199       0.7115      0.00000
    200       2.3487      0.00000
 spin component 2
 k-point     1 :       0.0000    0.5000    0.0000
  band No.  band energies     occupation
    197      -0.4502      1.00000
    198      -0.3780      1.00000
    199       0.7119      0.00000
    200       2.3517      0.00000
```

So r²SCAN+rVV10+U has the valence top at (0.5, 0.5, 0.5), spin 2 and the conduction bottom at Γ, spin 2, and its gap is 0.7115 − (-0.3509) = 1.062 eV. The least direct gap is 1.090 eV, at (0, 0.5, 0), spin 2.

A semilocal functional tends to make gaps too narrow, so the levels were calculated again in the hybrid HSE06, with no U. A gap needs fewer k-points than a spectrum does. It was run at 500 eV on a 3×2×1 mesh, with the points where the band edges lay without a U added at no weight where the mesh lacks them. r²SCAN+U was run first with the same settings and no rVV10, to give the starting orbitals and a gap to compare with.

```
 spin component 1
 k-point     1 :       0.0000    0.0000    0.0000
  band No.  band energies     occupation
    200      -1.5756      1.00000
    201      -0.8402      1.00000
    202       2.1614      0.00000
    203       2.3882      0.00000
 k-point     2 :       0.3333    0.0000    0.0000
  band No.  band energies     occupation
    200      -1.5752      1.00000
    201      -0.6824      1.00000
    202       2.1664      0.00000
    203       2.3808      0.00000
 k-point     3 :       0.0000    0.5000    0.0000
  band No.  band energies     occupation
    200      -1.5636      1.00000
    201      -0.8399      1.00000
    202       2.1614      0.00000
    203       2.3897      0.00000
 k-point     4 :       0.3333    0.5000    0.0000
  band No.  band energies     occupation
    200      -1.5983      1.00000
    201      -0.6823      1.00000
    202       2.1664      0.00000
    203       2.3820      0.00000
 spin component 2
 k-point     1 :       0.0000    0.0000    0.0000
  band No.  band energies     occupation
    197      -0.4967      1.00000
    198      -0.4071      1.00000
    199       0.7112      0.00000
    200       2.3856      0.00000
 k-point     2 :       0.3333    0.0000    0.0000
  band No.  band energies     occupation
    197      -0.4294      1.00000
    198      -0.3905      1.00000
    199       0.9124      0.00000
    200       2.3922      0.00000
 k-point     3 :       0.0000    0.5000    0.0000
  band No.  band energies     occupation
    197      -0.4914      1.00000
    198      -0.4070      1.00000
    199       0.7112      0.00000
    200       2.3860      0.00000
 k-point     4 :       0.3333    0.5000    0.0000
  band No.  band energies     occupation
    197      -0.4313      1.00000
    198      -0.3907      1.00000
    199       0.9124      0.00000
    200       2.3938      0.00000
```

Its gap is 0.7112 − (-0.3905) = 1.102 eV, and its least direct gap among these few points 1.118 eV. The hybrid then took these settings and cycles.

```
ENCUT = 500
NBANDS = 224
ISPIN = 2
GGA = PE
LHFCALC = True
HFSCREEN = 0.20787
PRECFOCK = Fast
```

```
       N       E                     dE             d eps       ncg     rms          rms(c)
DAV:   1    -0.354195806918E+03   -0.35420E+03   -0.48275E+00  6520   0.355E+01    0.119E+01
DAV:   2    -0.354224698740E+03   -0.28892E-01   -0.16592E+00  7160   0.107E+01    0.161E+01
DAV:   3    -0.354196425338E+03    0.28273E-01   -0.49756E-01  6864   0.606E+00    0.139E+01
DAV:   4    -0.354195359225E+03    0.10661E-02   -0.10247E-01  6008   0.582E+00    0.101E+01
DAV:   5    -0.354201044001E+03   -0.56848E-02   -0.10667E-01  6576   0.185E+00    0.918E+00
DAV:   6    -0.354200074947E+03    0.96905E-03   -0.15283E-02  4712   0.142E+00    0.658E+00
DAV:   7    -0.354199682565E+03    0.39238E-03   -0.94105E-03  4152   0.147E+00    0.553E+00
DAV:   8    -0.354199763060E+03   -0.80495E-04   -0.69800E-03  3632   0.642E-01    0.456E+00
DAV:   9    -0.354199695527E+03    0.67533E-04   -0.26217E-03  2936   0.534E-01
   1 F= -.35419970E+03 E0= -.35419970E+03  d E =-.952770E-65  mag=     3.0000
```

These are its levels at every point that was run.

```
 spin component 1
 k-point     1 :       0.0000    0.0000    0.0000
  band No.  band energies     occupation
    200      -2.1248      1.00000
    201      -1.6971      1.00000
    202       2.6763      0.00000
    203       3.0216      0.00000
 k-point     2 :       0.3333    0.0000    0.0000
  band No.  band energies     occupation
    200      -2.1073      1.00000
    201      -1.5485      1.00000
    202       2.6823      0.00000
    203       3.0078      0.00000
 k-point     3 :       0.0000    0.5000    0.0000
  band No.  band energies     occupation
    200      -2.0744      1.00000
    201      -1.6966      1.00000
    202       2.6763      0.00000
    203       3.0163      0.00000
 k-point     4 :       0.3333    0.5000    0.0000
  band No.  band energies     occupation
    200      -2.1348      1.00000
    201      -1.5484      1.00000
    202       2.6823      0.00000
    203       3.0114      0.00000
 spin component 2
 k-point     1 :       0.0000    0.0000    0.0000
  band No.  band energies     occupation
    197      -0.8368      1.00000
    198      -0.7541      1.00000
    199       1.3947      0.00000
    200       3.0177      0.00000
 k-point     2 :       0.3333    0.0000    0.0000
  band No.  band energies     occupation
    197      -0.7750      1.00000
    198      -0.7416      1.00000
    199       1.6260      0.00000
    200       3.0111      0.00000
 k-point     3 :       0.0000    0.5000    0.0000
  band No.  band energies     occupation
    197      -0.8328      1.00000
    198      -0.7536      1.00000
    199       1.3946      0.00000
    200       3.0184      0.00000
 k-point     4 :       0.3333    0.5000    0.0000
  band No.  band energies     occupation
    197      -0.7766      1.00000
    198      -0.7419      1.00000
    199       1.6260      0.00000
    200       3.0125      0.00000
```

The valence top lies at (0.333, 0, 0) in spin 2 and the conduction bottom at (0, 0.5, 0) in spin 2, so the gap is 1.3946 − (-0.7416) = 2.136 eV. Among these points the least direct gap is 2.148 eV, at (0, 0.5, 0). At the same settings the hybrid thus changes the gap by +1.035 eV. Those settings, with no rVV10, a lower cutoff and fewer points, take the gap from r²SCAN+rVV10+U's 1.062 to 1.102 eV, which no error bar here covers. Against the gap of the spectrum's own bands, HSE06's lies 2.1362 − 1.0624 = 1.0738 eV higher. Moving all their empty levels up by that puts their least direct gap at 1.090 + 1.074 = 2.16 eV.

HSE06's gap in this composition was used in choosing U, so the two gaps aren't independent.

These are the gaps within each spin, from the levels of those two runs.

| Spin | r²SCAN+U (eV) | HSE06 (eV) | Change |
| --- | --- | --- | --- |
| 1 | 2.844 | 4.225 | +1.381 |
| 2 | 1.102 | 2.136 | +1.034 |

So one shift doesn't suit every transition. The table of error bars also has the values with all of them moved by 1.381 eV, which shows what that could do to the permittivity and index, and doesn't apply to the edge.

For an error bar both were run again on a 2×1×1 mesh. First r²SCAN+U, then HSE06:

```
 spin component 2
 k-point     2 :       0.5000    0.0000    0.0000
  band No.  band energies     occupation
    197      -0.4194      1.00000
    198      -0.3745      1.00000
    199       0.9880      0.00000
    200       2.3869      0.00000
 spin component 2
 k-point     1 :       0.0000    0.0000    0.0000
  band No.  band energies     occupation
    197      -0.4984      1.00000
    198      -0.4058      1.00000
    199       0.7123      0.00000
    200       2.3864      0.00000
```

```
 spin component 2
 k-point     2 :       0.5000    0.0000    0.0000
  band No.  band energies     occupation
    197      -0.7611      1.00000
    198      -0.7250      1.00000
    199       1.7166      0.00000
    200       3.0097      0.00000
 spin component 2
 k-point     1 :       0.0000    0.0000    0.0000
  band No.  band energies     occupation
    197      -0.8338      1.00000
    198      -0.7492      1.00000
    199       1.4001      0.00000
    200       3.0229      0.00000
```

Here the gaps are 0.7123 − (-0.3745) = 1.087 eV and 1.4001 − (-0.7250) = 2.125 eV, so the hybrid's change is +1.038 eV. HSE06's gaps on the two meshes differ by |2.1362 − 2.1251| = 0.0111 eV.

Heavy atoms' orbitals make up part of the band edges, so r²SCAN+U was also run with spinors and spin–orbit coupling, self-consistently on a 3×1×1 mesh with the points where the band edges lay without a U added, and with the spins along z. These are the edges without the coupling, and then with it, where each level holds one electron.

```
 spin component 2
 k-point     2 :       0.3333    0.0000    0.0000
  band No.  band energies     occupation
    197      -0.4129      1.00000
    198      -0.3752      1.00000
    199       0.9156      0.00000
    200       2.3889      0.00000
 spin component 2
 k-point     1 :       0.0000    0.0000    0.0000
  band No.  band energies     occupation
    197      -0.4671      1.00000
    198      -0.3871      1.00000
    199       0.7147      0.00000
    200       2.3513      0.00000
```

```
 k-point     3 :      -0.3333    0.0000    0.0000
  band No.  band energies     occupation
    396      -1.0812      1.00000
    397      -0.5142      1.00000
    398      -0.4232      1.00000
    399      -0.3797      1.00000
    400       0.9525      0.00000
    401       2.1770      0.00000
    402       2.3797      0.00000
    403       2.3909      0.00000
 k-point     1 :       0.0000    0.0000    0.0000
  band No.  band energies     occupation
    396      -1.0730      1.00000
    397      -0.6581      1.00000
    398      -0.4883      1.00000
    399      -0.4001      1.00000
    400       0.7541      0.00000
    401       2.1791      0.00000
    402       2.3834      0.00000
    403       2.3854      0.00000
```

The gap goes from 0.7147 − (-0.3752) = 1.090 eV to 0.7541 − (-0.3797) = 1.134 eV, a change of +0.044 eV. Added to HSE06's gap, that gives 2.18 eV. The spectrum below leaves the coupling out.

#### Which transitions are allowed

A transition's oscillator strength along an axis is f = ΔE |r|² / (ħ²/2m), with r the dipole between its two states, read from VASP's file WAVEDER. It is added up over degenerate levels, for one spin. ħ²/2m is 3.810 eV Å². Here and below, physical constants are CODATA's. V1 is the highest filled band and C1 the lowest empty one. Here a transition counts as allowed if f reaches 0.05 along some axis, as forbidden if it stays under 0.001, and as weak in between. These are the lowest at the points of the further run, among those from at most the 11 highest filled bands to at most the 7 lowest empty ones, with r²SCAN+rVV10+U's own energies.

At (0, 0.5, 0):

| ΔE (eV) | Spin | From | To | r² along x, y, z (Å²) | f along x | f along y | f along z | Kind |
| --- | --- | --- | --- | --- | --- | --- | --- | --- |
| 1.090 | 2 | V1 (Co d 88% and F p 11%) | C1 (Au d 65%, F p 20% and Ti d 11%) | 0.0003, 0.0032, 0.0039 | 0.0001 | 0.0009 | 0.0011 | weak |
| 1.162 | 2 | V2 (Co d 90%) | C1 (Au d 65%, F p 20% and Ti d 11%) | 0.0004, 0.0000, 0.0000 | 0.0001 | 0.0000 | 0.0000 | forbidden |
| 2.013 | 2 | V3 (Au d 74% and F p 20%) | C1 (Au d 65%, F p 20% and Ti d 11%) | 0.0004, 0.0021, 0.0000 | 0.0002 | 0.0011 | 0.0000 | weak |
| 2.448 | 2 | V4 (Au d 71% and F p 28%) | C1 (Au d 65%, F p 20% and Ti d 11%) | 0.0001, 0.0000, 0.0021 | 0.0001 | 0.0000 | 0.0014 | weak |
| 2.549 | 2 | V5 (Au d 77% and F p 21%) | C1 (Au d 65%, F p 20% and Ti d 11%) | 0.0166, 0.0008, 0.0029 | 0.0111 | 0.0005 | 0.0020 | weak |
| 2.730 | 2 | V1 (Co d 88% and F p 11%) | C2 (Ti d 88%) | 0.0053, 0.0031, 0.0003 | 0.0038 | 0.0022 | 0.0002 | weak |
| 2.788 | 2 | V1 (Co d 88% and F p 11%) | C3 (Ti d 88% and F p 11%) | 0.0006, 0.0407, 0.0016 | 0.0005 | 0.0298 | 0.0012 | weak |
| 2.802 | 2 | V2 (Co d 90%) | C2 (Ti d 88%) | 0.0039, 0.0005, 0.0178 | 0.0028 | 0.0004 | 0.0131 | weak |
| 2.807 | 2 | V6 (Au d 68% and F p 30%) | C1 (Au d 65%, F p 20% and Ti d 11%) | 0.0010, 0.0000, 0.0005 | 0.0007 | 0.0000 | 0.0003 | forbidden |
| 2.821 | 2 | V1 (Co d 88% and F p 11%) | C4 (Ti d 86% and F p 11%) | 0.0001, 0.0032, 0.0000 | 0.0001 | 0.0024 | 0.0000 | weak |
| 2.860 | 2 | V2 (Co d 90%) | C3 (Ti d 88% and F p 11%) | 0.0001, 0.0161, 0.0024 | 0.0001 | 0.0121 | 0.0018 | weak |
| 2.893 | 2 | V2 (Co d 90%) | C4 (Ti d 86% and F p 11%) | 0.0001, 0.0001, 0.0011 | 0.0001 | 0.0001 | 0.0008 | forbidden |

At (0.333, 0, 0):

| ΔE (eV) | Spin | From | To | r² along x, y, z (Å²) | f along x | f along y | f along z | Kind |
| --- | --- | --- | --- | --- | --- | --- | --- | --- |
| 1.276 | 2 | V1 (Co d 88% and F p 11%) | C1 (Au d 67% and F p 23%) | 0.0017, 0.0024, 0.0002 | 0.0006 | 0.0008 | 0.0001 | forbidden |
| 1.317 | 2 | V2 (Co d 89%) | C1 (Au d 67% and F p 23%) | 0.0008, 0.0012, 0.0002 | 0.0003 | 0.0004 | 0.0001 | forbidden |
| 2.227 | 2 | V3 (Au d 74% and F p 20%) | C1 (Au d 67% and F p 23%) | 0.0002, 0.0020, 0.0004 | 0.0001 | 0.0012 | 0.0002 | weak |
| 2.657 | 2 | V4 (Au d 71% and F p 28%) | C1 (Au d 67% and F p 23%) | 0.0030, 0.0000, 0.0010 | 0.0021 | 0.0000 | 0.0007 | weak |
| 2.745 | 2 | V5 (Au d 74% and F p 24%) | C1 (Au d 67% and F p 23%) | 0.0059, 0.0003, 0.0011 | 0.0043 | 0.0002 | 0.0008 | weak |
| 2.749 | 2 | V1 (Co d 88% and F p 11%) | C2 (Ti d 87% and F p 11%) | 0.0087, 0.0065, 0.0011 | 0.0063 | 0.0047 | 0.0008 | weak |
| 2.779 | 2 | V1 (Co d 88% and F p 11%) | C3 (Ti d 87% and F p 11%) | 0.0010, 0.0021, 0.0007 | 0.0007 | 0.0015 | 0.0005 | weak |
| 2.791 | 2 | V2 (Co d 89%) | C2 (Ti d 87% and F p 11%) | 0.0056, 0.0160, 0.0049 | 0.0041 | 0.0117 | 0.0036 | weak |
| 2.795 | 2 | V1 (Co d 88% and F p 11%) | C4 (Ti d 86% and F p 11%) | 0.0017, 0.0046, 0.0006 | 0.0012 | 0.0034 | 0.0004 | weak |
| 2.821 | 2 | V2 (Co d 89%) | C3 (Ti d 87% and F p 11%) | 0.0053, 0.0095, 0.0026 | 0.0039 | 0.0070 | 0.0020 | weak |
| 2.837 | 2 | V2 (Co d 89%) | C4 (Ti d 86% and F p 11%) | 0.0064, 0.0110, 0.0018 | 0.0048 | 0.0082 | 0.0014 | weak |
| 2.848 | 2 | V6 (Au d 67% and F p 31%) | C1 (Au d 67% and F p 23%) | 0.0153, 0.0000, 0.0007 | 0.0115 | 0.0000 | 0.0005 | weak |

At Γ:

| ΔE (eV) | Spin | From | To | r² along x, y, z (Å²) | f along x | f along y | f along z | Kind |
| --- | --- | --- | --- | --- | --- | --- | --- | --- |
| 1.091 | 2 | V1 (Co d 88% and F p 11%) | C1 (Au d 65%, F p 20% and Ti d 11%) | 0.0003, 0.0152, 0.0007 | 0.0001 | 0.0044 | 0.0002 | weak |
| 1.165 | 2 | V2 (Co d 90%) | C1 (Au d 65%, F p 20% and Ti d 11%) | 0.0002, 0.0005, 0.0001 | 0.0001 | 0.0001 | 0.0000 | forbidden |
| 2.016 | 2 | V3 (Au d 74% and F p 20%) | C1 (Au d 65%, F p 20% and Ti d 11%) | 0.0005, 0.0022, 0.0000 | 0.0003 | 0.0012 | 0.0000 | weak |
| 2.447 | 2 | V4 (Au d 71% and F p 28%) | C1 (Au d 65%, F p 20% and Ti d 11%) | 0.0001, 0.0000, 0.0023 | 0.0001 | 0.0000 | 0.0014 | weak |
| 2.548 | 2 | V5 (Au d 77% and F p 21%) | C1 (Au d 65%, F p 20% and Ti d 11%) | 0.0160, 0.0008, 0.0029 | 0.0107 | 0.0005 | 0.0019 | weak |
| 2.728 | 2 | V1 (Co d 88% and F p 11%) | C2 (Ti d 88%) | 0.0048, 0.0014, 0.0003 | 0.0034 | 0.0010 | 0.0002 | weak |
| 2.801 | 2 | V1 (Co d 88% and F p 11%) | C3 (Ti d 87% and F p 11%) | 0.0002, 0.0105, 0.0021 | 0.0001 | 0.0077 | 0.0015 | weak |
| 2.803 | 2 | V2 (Co d 90%) | C2 (Ti d 88%) | 0.0038, 0.0001, 0.0183 | 0.0028 | 0.0001 | 0.0135 | weak |
| 2.807 | 2 | V6 (Au d 68% and F p 30%) | C1 (Au d 65%, F p 20% and Ti d 11%) | 0.0009, 0.0000, 0.0005 | 0.0007 | 0.0000 | 0.0003 | forbidden |
| 2.822 | 2 | V1 (Co d 88% and F p 11%) | C4 (Ti d 86% and F p 11%) | 0.0001, 0.0002, 0.0003 | 0.0001 | 0.0001 | 0.0002 | forbidden |
| 2.875 | 2 | V2 (Co d 90%) | C3 (Ti d 87% and F p 11%) | 0.0000, 0.0028, 0.0010 | 0.0000 | 0.0021 | 0.0007 | weak |
| 2.897 | 2 | V2 (Co d 90%) | C4 (Ti d 86% and F p 11%) | 0.0000, 0.0013, 0.0016 | 0.0000 | 0.0010 | 0.0012 | weak |

The lowest transition, at (0, 0.5, 0), goes from Co d 88% and F p 11% to Au d 65%, F p 20% and Ti d 11%. It is weak, with f = 0.001 along z. None of the transitions listed is allowed.

#### The spectrum

These are rows of VASP's imaginary part, every 0.1 eV and then every 0.5, on the 4×2×2 mesh, from just under the gap, before any shift.

```
  frequency dependent IMAGINARY DIELECTRIC FUNCTION (independent particle, no local field effects) density-density
     E(ev)      X         Y         Z
    0.800000    0.000000    0.000002    0.000001
    0.900000    0.000010    0.000300    0.000068
    1.000000    0.000227    0.005132    0.001153
    1.100000    0.001994    0.014216    0.003197
    1.200000    0.006175    0.013763    0.003271
    1.300000    0.005236    0.006797    0.001946
    1.400000    0.002567    0.001683    0.000576
    1.500000    0.000449    0.000251    0.000071
    1.600000    0.000014    0.000008    0.000002
    1.700000    0.000000    0.000000    0.000000
    1.800000    0.000006    0.000027    0.000002
    1.900000    0.000167    0.000735    0.000050
    2.000000    0.000626    0.003187    0.000276
    2.100000    0.000516    0.005644    0.000860
    2.200000    0.000654    0.005458    0.000923
    2.300000    0.001297    0.003362    0.000762
    2.400000    0.003194    0.001175    0.002716
    2.500000    0.020748    0.000969    0.006951
    2.600000    0.042858    0.007203    0.011367
    2.700000    0.099991    0.075559    0.034406
    2.800000    0.175782    0.177557    0.079403
    2.900000    0.108343    0.084864    0.043118
    3.000000    0.119030    0.059768    0.044070
    3.100000    0.185140    0.168009    0.182714
    3.200000    0.267555    0.150285    0.308987
    3.300000    0.284849    0.073275    0.293277
    3.400000    0.352482    0.059338    0.348632
    3.500000    0.303843    0.107012    0.356612
    3.600000    0.123637    0.113630    0.184296
    3.700000    0.075032    0.065482    0.094904
    3.800000    0.078988    0.049522    0.088621
    3.900000    0.136986    0.048984    0.118818
    4.000000    0.287600    0.076018    0.209406
    4.100000    0.305060    0.089994    0.248273
    4.200000    0.307572    0.180438    0.366309
    4.300000    0.407861    0.361169    0.496735
    4.400000    0.511987    0.417673    0.514286
    4.500000    0.558894    0.472751    0.516057
    4.600000    0.661081    0.447103    0.563191
    4.700000    0.741718    0.406244    0.605739
    4.800000    0.587056    0.289851    0.514197
    4.900000    0.428222    0.238238    0.474328
    5.000000    0.439509    0.283106    0.506188
    5.100000    0.515076    0.286399    0.504798
    5.200000    0.631889    0.319148    0.594124
    5.300000    0.673275    0.421167    0.645198
    5.400000    0.715784    0.606636    0.733954
    5.500000    0.811474    0.917309    0.804501
    5.600000    1.044551    1.452536    0.989442
    5.700000    1.420579    1.900095    1.384690
    5.800000    2.147081    2.490219    1.570317
    5.900000    3.201576    3.062472    1.859299
    6.000000    3.781746    3.721319    2.418044
    6.100000    4.378444    4.422063    2.834245
    6.200000    4.390121    4.151925    3.134506
    6.300000    3.751413    3.574012    3.095123
    6.400000    3.189267    3.025800    2.901486
    6.500000    3.025764    2.782244    2.810161
    6.600000    2.790273    2.406025    2.661977
    6.700000    2.344247    2.016854    2.268410
    6.800000    2.112579    1.874559    2.057300
    6.900000    2.005683    1.762011    1.978446
    7.000000    1.761602    1.566313    2.031440
    7.100000    1.538243    1.400572    1.906372
    7.200000    1.400831    1.306489    1.723881
    7.300000    1.302952    1.295835    1.593720
    7.400000    1.202506    1.135161    1.384234
    7.500000    1.198499    0.967676    1.283889
    7.600000    1.110898    0.895486    1.212038
    7.700000    1.012274    0.909873    1.113874
    7.800000    1.020902    0.943107    1.116491
    7.900000    0.948962    0.987267    1.070535
    8.000000    0.877425    1.059182    1.078589
    8.100000    0.957694    1.197353    1.212100
    8.200000    1.075457    1.293951    1.274461
    8.300000    1.170610    1.305531    1.297577
    8.400000    1.303574    1.475947    1.366116
    8.500000    1.395541    1.722257    1.484002
    8.600000    1.464228    1.963790    1.580468
    8.700000    1.504688    2.091246    1.639711
    8.800000    1.487658    2.146309    1.701609
    8.900000    1.530660    2.131444    1.749319
    9.000000    1.762835    2.108172    1.831471
    9.100000    1.919211    2.070013    1.938946
    9.200000    2.123166    2.199923    1.968243
    9.300000    2.276456    2.411886    2.002261
    9.400000    2.262126    2.566766    1.990281
    9.500000    2.246593    2.437722    1.992630
    9.600000    2.278812    2.381580    2.264490
    9.700000    2.229677    2.426618    2.421294
    9.800000    2.157137    2.180753    2.002725
    9.900000    2.158363    1.929913    1.634399
   10.000000    2.043872    1.704022    1.534290
   10.100000    1.918606    1.591385    1.602752
   10.200000    1.894148    1.611052    1.646634
   10.300000    1.863302    1.550046    1.644845
   10.400000    1.697331    1.519120    1.630796
   10.500000    1.726395    1.713146    1.765374
   10.600000    1.720291    1.620478    1.840759
   10.700000    1.451502    1.262925    1.629217
   10.800000    1.205079    1.024789    1.330535
   10.900000    1.039363    1.022356    1.206973
   11.000000    0.927964    0.991005    1.153169
   11.500000    0.808103    0.966067    0.948123
   12.000000    0.854469    0.979842    1.004501
   12.500000    0.965744    0.961518    0.910517
   13.000000    0.824085    0.935372    0.827569
   13.500000    0.802735    0.887047    0.756604
   14.000000    0.727004    0.740017    0.730943
   14.500000    0.749487    0.762873    0.750766
   15.000000    0.733424    0.767931    0.730392
   15.500000    0.755646    0.734940    0.675288
   16.000000    0.766465    0.748905    0.733320
   16.500000    0.759412    0.767765    0.780909
   17.000000    0.747908    0.744195    0.762497
   17.500000    0.739382    0.755913    0.775884
   18.000000    0.768485    0.827892    0.835581
   18.500000    0.773078    0.793001    0.802358
   19.000000    0.817316    0.746262    0.807186
   19.500000    0.777207    0.752655    0.804648
   20.000000    0.796901    0.758801    0.801817
   20.500000    0.792307    0.797426    0.799364
   21.000000    0.780365    0.815922    0.791293
   21.500000    0.815078    0.797424    0.813239
   22.000000    0.841668    0.814712    0.820820
   22.500000    0.837524    0.803278    0.853052
   23.000000    0.872912    0.831358    0.823316
   23.500000    0.892154    0.836034    0.860122
```

Every transition under 30 eV was moved up by the 1.074 eV that brings the gap to HSE06's, with its dipole kept, and ε₁ was found again. That takes the mean static permittivity from 2.55 to 2.39, with principal values from 2.35 to 2.43.

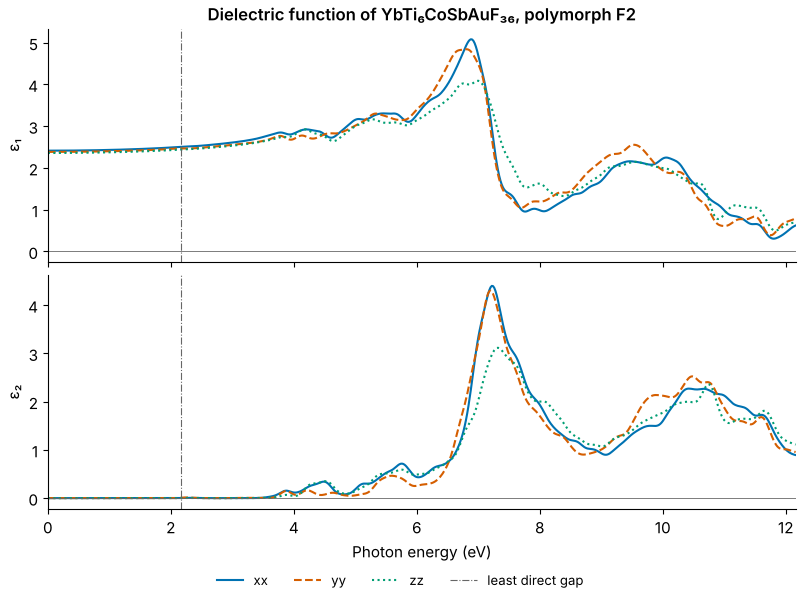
The real (top) and imaginary (bottom) diagonal parts of the dielectric tensor from independent transitions in r²SCAN+rVV10+U, moved up by 1.07 eV to HSE06's gap, smoothed by 0.05 eV.

The table gives the tensor that results, in the axes above, each value as a mean over 0.02 eV. The complex index is n + ik = √ε, the absorption coefficient is α = 4πk/λ, and the reflectance face on is |(√ε − 1)/(√ε + 1)|². In the table n, k and α are those of the mean of the tensor's diagonal, and R is the mean over its three principal polarisations.

| Energy (eV) | ε₁ xx | ε₁ yy | ε₁ zz | ε₁ xy | ε₁ xz | ε₁ yz | ε₂ xx | ε₂ yy | ε₂ zz | ε₂ xy | ε₂ xz | ε₂ yz | n | k | α (1/µm) | R (%) |
| --- | --- | --- | --- | --- | --- | --- | --- | --- | --- | --- | --- | --- | --- | --- | --- | --- |
| 0.0 | 2.41 | 2.38 | 2.36 | 0.02 | -0.01 | -0.01 | 0.00 | 0.00 | 0.00 | 0.00 | 0.00 | 0.00 | 1.545 | 0.000 | 0.00 | 4.6 |
| 0.5 | 2.42 | 2.39 | 2.36 | 0.02 | -0.01 | -0.01 | 0.00 | 0.00 | 0.00 | 0.00 | 0.00 | 0.00 | 1.546 | 0.000 | 0.00 | 4.6 |
| 1.0 | 2.43 | 2.40 | 2.37 | 0.02 | -0.01 | -0.01 | 0.00 | 0.00 | 0.00 | 0.00 | 0.00 | 0.00 | 1.550 | 0.000 | 0.00 | 4.6 |
| 1.2 | 2.44 | 2.41 | 2.38 | 0.02 | -0.01 | -0.01 | 0.00 | 0.00 | 0.00 | 0.00 | 0.00 | 0.00 | 1.552 | 0.000 | 0.00 | 4.7 |
| 1.3 | 2.44 | 2.41 | 2.39 | 0.02 | -0.01 | -0.01 | 0.00 | 0.00 | 0.00 | 0.00 | 0.00 | 0.00 | 1.553 | 0.000 | 0.00 | 4.7 |
| 1.4 | 2.45 | 2.42 | 2.39 | 0.02 | -0.01 | -0.01 | 0.00 | 0.00 | 0.00 | 0.00 | 0.00 | 0.00 | 1.555 | 0.000 | 0.00 | 4.7 |
| 1.5 | 2.45 | 2.42 | 2.39 | 0.02 | -0.01 | -0.01 | 0.00 | 0.00 | 0.00 | 0.00 | 0.00 | 0.00 | 1.557 | 0.000 | 0.00 | 4.7 |
| 1.6 | 2.46 | 2.43 | 2.40 | 0.02 | -0.01 | -0.01 | 0.00 | 0.00 | 0.00 | 0.00 | 0.00 | 0.00 | 1.558 | 0.000 | 0.00 | 4.8 |
| 1.7 | 2.47 | 2.43 | 2.41 | 0.02 | -0.01 | -0.01 | 0.00 | 0.00 | 0.00 | 0.00 | 0.00 | 0.00 | 1.560 | 0.000 | 0.00 | 4.8 |
| 1.8 | 2.47 | 2.44 | 2.41 | 0.02 | -0.01 | -0.01 | 0.00 | 0.00 | 0.00 | 0.00 | 0.00 | 0.00 | 1.562 | 0.000 | 0.00 | 4.8 |
| 1.9 | 2.48 | 2.45 | 2.42 | 0.02 | -0.01 | -0.01 | 0.00 | 0.00 | 0.00 | 0.00 | 0.00 | 0.00 | 1.565 | 0.000 | 0.00 | 4.8 |
| 2.0 | 2.49 | 2.46 | 2.43 | 0.02 | -0.01 | -0.01 | 0.00 | 0.00 | 0.00 | 0.00 | 0.00 | 0.00 | 1.568 | 0.000 | 0.00 | 4.9 |
| 2.1 | 2.50 | 2.47 | 2.43 | 0.02 | -0.01 | -0.02 | 0.00 | 0.00 | 0.00 | 0.00 | 0.00 | 0.00 | 1.571 | 0.000 | 0.00 | 4.9 |
| 2.2 | 2.51 | 2.47 | 2.44 | 0.02 | -0.01 | -0.01 | 0.00 | 0.02 | 0.00 | 0.00 | 0.00 | -0.01 | 1.572 | 0.002 | 0.05 | 5.0 |
| 2.3 | 2.52 | 2.47 | 2.45 | 0.03 | -0.01 | -0.01 | 0.01 | 0.01 | 0.00 | 0.00 | 0.00 | 0.00 | 1.574 | 0.002 | 0.05 | 5.0 |
| 2.4 | 2.52 | 2.47 | 2.46 | 0.03 | -0.01 | -0.01 | 0.00 | 0.00 | 0.00 | 0.00 | 0.00 | 0.00 | 1.576 | 0.001 | 0.03 | 5.0 |
| 2.5 | 2.53 | 2.49 | 2.47 | 0.03 | -0.01 | -0.01 | 0.00 | 0.00 | 0.00 | 0.00 | 0.00 | 0.00 | 1.580 | 0.000 | 0.01 | 5.0 |
| 2.6 | 2.55 | 2.50 | 2.48 | 0.03 | -0.01 | -0.01 | 0.00 | 0.00 | 0.00 | 0.00 | 0.00 | 0.00 | 1.584 | 0.000 | 0.00 | 5.1 |
| 2.7 | 2.56 | 2.51 | 2.49 | 0.02 | -0.01 | -0.01 | 0.00 | 0.00 | 0.00 | 0.00 | 0.00 | 0.00 | 1.588 | 0.000 | 0.00 | 5.2 |
| 2.8 | 2.58 | 2.52 | 2.50 | 0.02 | -0.01 | -0.02 | 0.00 | 0.00 | 0.00 | 0.00 | 0.00 | 0.00 | 1.592 | 0.000 | 0.00 | 5.2 |
| 2.9 | 2.59 | 2.54 | 2.52 | 0.02 | -0.01 | -0.02 | 0.00 | 0.00 | 0.00 | 0.00 | 0.00 | 0.00 | 1.596 | 0.000 | 0.00 | 5.3 |
| 3.0 | 2.61 | 2.55 | 2.53 | 0.02 | -0.01 | -0.02 | 0.00 | 0.00 | 0.00 | 0.00 | 0.00 | 0.00 | 1.601 | 0.000 | 0.00 | 5.3 |
| 3.1 | 2.63 | 2.57 | 2.55 | 0.02 | -0.01 | -0.02 | 0.00 | 0.00 | 0.00 | 0.00 | 0.00 | 0.00 | 1.607 | 0.001 | 0.02 | 5.4 |
| 3.2 | 2.65 | 2.58 | 2.57 | 0.02 | -0.01 | -0.02 | 0.00 | 0.01 | 0.00 | 0.00 | 0.00 | 0.00 | 1.612 | 0.001 | 0.03 | 5.5 |
| 3.3 | 2.67 | 2.60 | 2.59 | 0.02 | -0.01 | -0.02 | 0.00 | 0.00 | 0.00 | 0.00 | 0.00 | 0.00 | 1.618 | 0.001 | 0.02 | 5.6 |
| 3.4 | 2.70 | 2.62 | 2.61 | 0.02 | -0.01 | -0.03 | 0.00 | 0.00 | 0.00 | 0.00 | 0.00 | 0.00 | 1.626 | 0.001 | 0.02 | 5.7 |
| 3.5 | 2.74 | 2.65 | 2.64 | 0.01 | -0.01 | -0.03 | 0.01 | 0.00 | 0.00 | 0.00 | 0.00 | 0.00 | 1.635 | 0.001 | 0.04 | 5.8 |
| 3.6 | 2.78 | 2.68 | 2.66 | 0.01 | -0.02 | -0.03 | 0.03 | 0.00 | 0.01 | 0.00 | 0.01 | 0.00 | 1.646 | 0.004 | 0.14 | 6.0 |
| 3.7 | 2.83 | 2.74 | 2.70 | 0.00 | -0.03 | -0.03 | 0.05 | 0.02 | 0.01 | -0.01 | 0.01 | 0.00 | 1.660 | 0.008 | 0.30 | 6.2 |
| 3.8 | 2.86 | 2.78 | 2.75 | 0.01 | -0.04 | -0.03 | 0.13 | 0.11 | 0.05 | -0.03 | -0.02 | 0.01 | 1.673 | 0.029 | 1.11 | 6.3 |
| 3.9 | 2.80 | 2.68 | 2.74 | 0.03 | 0.00 | -0.06 | 0.17 | 0.16 | 0.08 | -0.04 | -0.04 | 0.02 | 1.655 | 0.041 | 1.62 | 6.1 |
| 4.0 | 2.82 | 2.68 | 2.77 | 0.03 | 0.01 | -0.08 | 0.10 | 0.06 | 0.03 | -0.02 | -0.01 | 0.00 | 1.661 | 0.020 | 0.79 | 6.2 |
| 4.1 | 2.89 | 2.79 | 2.90 | 0.02 | -0.01 | -0.10 | 0.13 | 0.08 | 0.07 | -0.03 | 0.00 | -0.02 | 1.691 | 0.028 | 1.16 | 6.6 |
| 4.2 | 2.94 | 2.75 | 2.94 | 0.05 | -0.01 | -0.10 | 0.21 | 0.18 | 0.23 | -0.04 | -0.02 | -0.07 | 1.697 | 0.061 | 2.59 | 6.7 |
| 4.3 | 2.90 | 2.69 | 2.84 | 0.04 | 0.03 | -0.05 | 0.27 | 0.13 | 0.31 | -0.01 | -0.02 | -0.11 | 1.678 | 0.071 | 3.09 | 6.5 |
| 4.4 | 2.89 | 2.73 | 2.82 | 0.03 | 0.05 | -0.03 | 0.30 | 0.06 | 0.31 | -0.03 | 0.02 | -0.08 | 1.679 | 0.067 | 2.97 | 6.5 |
| 4.5 | 2.81 | 2.81 | 2.76 | 0.03 | 0.04 | -0.02 | 0.36 | 0.07 | 0.36 | -0.05 | 0.07 | -0.10 | 1.674 | 0.079 | 3.60 | 6.5 |
| 4.6 | 2.70 | 2.84 | 2.64 | 0.06 | -0.03 | 0.03 | 0.25 | 0.12 | 0.32 | -0.06 | 0.09 | -0.09 | 1.652 | 0.069 | 3.21 | 6.1 |
| 4.7 | 2.79 | 2.82 | 2.65 | 0.09 | -0.07 | 0.04 | 0.10 | 0.10 | 0.14 | -0.03 | 0.03 | -0.04 | 1.660 | 0.034 | 1.64 | 6.2 |
| 4.8 | 2.92 | 2.87 | 2.78 | 0.08 | -0.04 | 0.01 | 0.08 | 0.06 | 0.09 | -0.02 | 0.01 | -0.02 | 1.690 | 0.022 | 1.09 | 6.6 |
| 4.9 | 3.04 | 2.93 | 2.89 | 0.07 | -0.01 | -0.01 | 0.08 | 0.05 | 0.09 | -0.02 | 0.02 | -0.01 | 1.719 | 0.021 | 1.05 | 7.0 |
| 5.0 | 3.17 | 3.02 | 3.01 | 0.06 | -0.01 | -0.03 | 0.18 | 0.06 | 0.14 | -0.03 | 0.05 | -0.02 | 1.751 | 0.036 | 1.81 | 7.5 |
| 5.1 | 3.17 | 3.09 | 3.06 | 0.10 | -0.06 | -0.04 | 0.31 | 0.08 | 0.22 | -0.04 | 0.09 | -0.03 | 1.762 | 0.058 | 3.00 | 7.7 |
| 5.2 | 3.16 | 3.19 | 3.12 | 0.11 | -0.10 | -0.06 | 0.29 | 0.10 | 0.27 | -0.01 | 0.06 | -0.04 | 1.778 | 0.061 | 3.24 | 7.9 |
| 5.3 | 3.26 | 3.32 | 3.18 | 0.09 | -0.13 | -0.08 | 0.33 | 0.23 | 0.41 | -0.03 | 0.06 | -0.09 | 1.806 | 0.090 | 4.81 | 8.4 |
| 5.4 | 3.30 | 3.28 | 3.11 | 0.15 | -0.22 | -0.05 | 0.43 | 0.38 | 0.51 | -0.04 | -0.01 | -0.13 | 1.801 | 0.122 | 6.70 | 8.4 |
| 5.5 | 3.30 | 3.24 | 3.07 | 0.16 | -0.18 | -0.02 | 0.53 | 0.44 | 0.51 | 0.03 | -0.14 | -0.15 | 1.796 | 0.137 | 7.65 | 8.3 |
| 5.6 | 3.30 | 3.18 | 3.09 | 0.14 | -0.09 | 0.03 | 0.57 | 0.47 | 0.53 | 0.05 | -0.16 | -0.18 | 1.792 | 0.146 | 8.29 | 8.3 |
| 5.7 | 3.29 | 3.15 | 3.09 | 0.13 | -0.06 | 0.11 | 0.70 | 0.44 | 0.58 | 0.08 | -0.18 | -0.14 | 1.790 | 0.161 | 9.28 | 8.4 |
| 5.8 | 3.13 | 3.14 | 3.02 | 0.06 | 0.03 | 0.11 | 0.72 | 0.38 | 0.59 | 0.11 | -0.21 | -0.07 | 1.766 | 0.160 | 9.41 | 8.0 |
| 5.9 | 3.09 | 3.22 | 3.04 | 0.04 | 0.13 | 0.07 | 0.53 | 0.26 | 0.49 | 0.03 | -0.15 | -0.07 | 1.769 | 0.121 | 7.21 | 7.9 |
| 6.0 | 3.27 | 3.41 | 3.15 | 0.09 | 0.14 | 0.10 | 0.42 | 0.25 | 0.49 | 0.02 | -0.05 | -0.07 | 1.813 | 0.106 | 6.45 | 8.5 |
| 6.1 | 3.46 | 3.53 | 3.22 | 0.08 | 0.13 | 0.10 | 0.45 | 0.29 | 0.50 | 0.05 | -0.01 | -0.05 | 1.848 | 0.112 | 6.92 | 9.0 |
| 6.2 | 3.61 | 3.69 | 3.34 | 0.07 | 0.14 | 0.09 | 0.55 | 0.29 | 0.52 | 0.03 | 0.05 | -0.04 | 1.887 | 0.120 | 7.57 | 9.6 |
| 6.3 | 3.69 | 3.91 | 3.43 | 0.07 | 0.10 | 0.09 | 0.66 | 0.34 | 0.62 | -0.01 | 0.15 | -0.03 | 1.922 | 0.140 | 8.91 | 10.2 |
| 6.4 | 3.79 | 4.17 | 3.52 | 0.14 | -0.01 | 0.08 | 0.67 | 0.46 | 0.66 | -0.03 | 0.17 | -0.04 | 1.962 | 0.152 | 9.88 | 10.8 |
| 6.5 | 3.99 | 4.45 | 3.63 | 0.18 | -0.10 | 0.12 | 0.74 | 0.67 | 0.76 | 0.02 | 0.14 | -0.08 | 2.014 | 0.180 | 11.84 | 11.6 |
| 6.6 | 4.26 | 4.75 | 3.78 | 0.20 | -0.13 | 0.20 | 0.86 | 1.04 | 0.83 | 0.03 | 0.07 | -0.01 | 2.076 | 0.219 | 14.67 | 12.6 |
| 6.7 | 4.57 | 4.83 | 4.02 | 0.30 | -0.15 | 0.16 | 1.12 | 1.59 | 1.08 | 0.09 | 0.04 | 0.09 | 2.136 | 0.296 | 20.09 | 13.8 |
| 6.8 | 4.94 | 4.85 | 4.02 | 0.27 | -0.18 | 0.12 | 1.57 | 2.01 | 1.46 | 0.26 | -0.04 | 0.10 | 2.180 | 0.385 | 26.56 | 15.0 |
| 6.9 | 5.16 | 4.78 | 3.99 | 0.14 | -0.11 | 0.09 | 2.42 | 2.66 | 1.62 | 0.32 | -0.13 | 0.19 | 2.214 | 0.505 | 35.31 | 16.2 |
| 7.0 | 4.72 | 4.49 | 4.13 | 0.06 | -0.02 | -0.15 | 3.41 | 3.20 | 2.00 | 0.30 | -0.13 | 0.20 | 2.207 | 0.650 | 46.13 | 17.5 |
| 7.1 | 4.09 | 4.08 | 3.94 | 0.05 | 0.04 | -0.20 | 3.89 | 3.97 | 2.55 | 0.30 | -0.05 | -0.11 | 2.164 | 0.802 | 57.69 | 18.7 |
| 7.2 | 3.22 | 2.89 | 3.55 | -0.08 | -0.02 | 0.07 | 4.49 | 4.42 | 2.93 | 0.41 | 0.04 | -0.14 | 2.039 | 0.967 | 70.57 | 19.9 |
| 7.3 | 2.03 | 1.93 | 2.99 | -0.28 | -0.15 | 0.06 | 4.26 | 4.01 | 3.16 | 0.21 | 0.00 | 0.01 | 1.840 | 1.034 | 76.53 | 19.7 |
| 7.4 | 1.48 | 1.42 | 2.47 | -0.16 | -0.13 | -0.01 | 3.58 | 3.41 | 3.04 | 0.02 | -0.15 | -0.04 | 1.671 | 1.001 | 75.09 | 18.1 |
| 7.5 | 1.40 | 1.32 | 2.19 | -0.03 | -0.03 | 0.05 | 3.13 | 2.95 | 2.86 | 0.05 | -0.18 | -0.09 | 1.588 | 0.939 | 71.37 | 16.4 |
| 7.6 | 1.25 | 1.15 | 1.93 | 0.00 | 0.05 | 0.14 | 2.99 | 2.71 | 2.80 | 0.10 | -0.16 | -0.07 | 1.521 | 0.931 | 71.71 | 16.0 |
| 7.7 | 0.96 | 1.01 | 1.58 | -0.02 | 0.09 | 0.12 | 2.67 | 2.29 | 2.57 | 0.18 | -0.09 | 0.05 | 1.407 | 0.891 | 69.55 | 14.7 |
| 7.8 | 0.96 | 1.14 | 1.52 | -0.12 | 0.08 | 0.04 | 2.25 | 1.96 | 2.19 | 0.20 | -0.05 | 0.02 | 1.352 | 0.790 | 62.43 | 12.3 |
| 7.9 | 1.04 | 1.21 | 1.59 | -0.20 | 0.06 | 0.10 | 2.08 | 1.85 | 2.02 | 0.13 | -0.03 | -0.03 | 1.349 | 0.735 | 58.89 | 11.2 |
| 8.0 | 0.98 | 1.19 | 1.65 | -0.22 | 0.04 | 0.13 | 1.96 | 1.71 | 1.99 | 0.04 | -0.02 | 0.04 | 1.332 | 0.708 | 57.40 | 10.6 |
| 8.1 | 0.95 | 1.22 | 1.52 | -0.17 | 0.04 | 0.10 | 1.70 | 1.52 | 2.02 | -0.07 | -0.02 | 0.07 | 1.297 | 0.672 | 55.17 | 9.6 |
| 8.2 | 1.05 | 1.31 | 1.38 | -0.06 | 0.04 | 0.09 | 1.50 | 1.37 | 1.85 | -0.10 | -0.03 | 0.10 | 1.275 | 0.617 | 51.27 | 8.2 |
| 8.3 | 1.15 | 1.42 | 1.36 | 0.00 | 0.08 | 0.03 | 1.37 | 1.31 | 1.70 | -0.05 | -0.02 | 0.13 | 1.278 | 0.571 | 48.03 | 7.3 |
| 8.4 | 1.22 | 1.41 | 1.31 | 0.00 | 0.09 | -0.03 | 1.27 | 1.27 | 1.54 | -0.01 | 0.04 | 0.07 | 1.265 | 0.537 | 45.73 | 6.7 |
| 8.5 | 1.34 | 1.43 | 1.38 | -0.01 | 0.05 | 0.01 | 1.19 | 1.08 | 1.34 | -0.03 | 0.08 | 0.03 | 1.268 | 0.475 | 40.94 | 5.6 |
| 8.6 | 1.38 | 1.59 | 1.48 | 0.04 | 0.00 | 0.02 | 1.19 | 0.94 | 1.27 | -0.03 | 0.10 | 0.03 | 1.294 | 0.438 | 38.21 | 5.2 |
| 8.7 | 1.41 | 1.77 | 1.53 | 0.07 | -0.04 | 0.05 | 1.07 | 0.89 | 1.18 | 0.02 | 0.09 | 0.02 | 1.315 | 0.399 | 35.15 | 4.8 |
| 8.8 | 1.55 | 1.93 | 1.66 | 0.05 | -0.07 | 0.07 | 1.02 | 0.92 | 1.11 | 0.07 | 0.09 | 0.09 | 1.360 | 0.373 | 33.26 | 4.8 |
| 8.9 | 1.60 | 2.05 | 1.74 | 0.00 | -0.13 | 0.00 | 1.01 | 0.95 | 1.11 | 0.06 | 0.06 | 0.12 | 1.390 | 0.369 | 33.27 | 5.0 |
| 9.0 | 1.68 | 2.16 | 1.83 | 0.01 | -0.14 | -0.03 | 0.92 | 1.00 | 1.06 | 0.02 | 0.00 | 0.08 | 1.419 | 0.350 | 31.95 | 5.0 |
| 9.1 | 1.87 | 2.29 | 2.00 | 0.07 | -0.14 | -0.04 | 0.88 | 1.09 | 1.11 | 0.02 | -0.03 | 0.07 | 1.475 | 0.349 | 32.16 | 5.6 |
| 9.2 | 2.03 | 2.34 | 2.04 | 0.10 | -0.15 | -0.04 | 0.99 | 1.23 | 1.24 | 0.09 | -0.09 | 0.05 | 1.511 | 0.382 | 35.62 | 6.3 |
| 9.3 | 2.10 | 2.33 | 2.04 | 0.06 | -0.10 | -0.07 | 1.10 | 1.30 | 1.28 | 0.13 | -0.14 | 0.05 | 1.523 | 0.402 | 37.91 | 6.7 |
| 9.4 | 2.16 | 2.45 | 2.09 | 0.04 | -0.07 | -0.08 | 1.20 | 1.33 | 1.31 | 0.15 | -0.17 | -0.02 | 1.550 | 0.413 | 39.39 | 7.1 |
| 9.5 | 2.16 | 2.57 | 2.14 | 0.01 | 0.00 | -0.04 | 1.33 | 1.55 | 1.39 | 0.18 | -0.18 | -0.05 | 1.579 | 0.451 | 43.39 | 7.9 |
| 9.6 | 2.14 | 2.54 | 2.15 | -0.05 | 0.06 | -0.03 | 1.41 | 1.79 | 1.52 | 0.19 | -0.18 | -0.07 | 1.588 | 0.495 | 48.14 | 8.5 |
| 9.7 | 2.11 | 2.41 | 2.10 | -0.11 | 0.14 | 0.04 | 1.48 | 2.00 | 1.60 | 0.14 | -0.12 | -0.12 | 1.579 | 0.537 | 52.76 | 9.0 |
| 9.8 | 2.07 | 2.23 | 2.06 | -0.06 | 0.12 | 0.13 | 1.51 | 2.12 | 1.66 | 0.07 | -0.01 | -0.05 | 1.562 | 0.563 | 55.97 | 9.2 |
| 9.9 | 2.10 | 2.05 | 2.03 | -0.03 | 0.06 | 0.13 | 1.49 | 2.14 | 1.72 | 0.11 | 0.00 | 0.01 | 1.546 | 0.576 | 57.83 | 9.3 |
| 10.0 | 2.24 | 1.94 | 2.00 | -0.04 | 0.07 | 0.15 | 1.58 | 2.13 | 1.76 | 0.12 | -0.01 | 0.04 | 1.551 | 0.587 | 59.50 | 9.5 |
| 10.1 | 2.24 | 1.86 | 1.98 | -0.01 | 0.07 | 0.18 | 1.81 | 2.09 | 1.86 | 0.16 | 0.06 | 0.12 | 1.553 | 0.619 | 63.34 | 10.0 |
| 10.2 | 2.18 | 1.90 | 1.87 | -0.11 | -0.03 | 0.14 | 1.96 | 2.09 | 1.96 | 0.24 | 0.09 | 0.23 | 1.550 | 0.646 | 66.77 | 10.5 |
| 10.3 | 2.07 | 1.91 | 1.77 | -0.19 | -0.08 | 0.06 | 2.19 | 2.26 | 1.98 | 0.19 | 0.03 | 0.31 | 1.547 | 0.692 | 72.21 | 11.2 |
| 10.4 | 1.81 | 1.76 | 1.67 | -0.22 | -0.09 | -0.08 | 2.28 | 2.47 | 2.01 | 0.17 | 0.02 | 0.39 | 1.516 | 0.743 | 78.34 | 12.0 |
| 10.5 | 1.63 | 1.42 | 1.60 | -0.33 | -0.17 | -0.34 | 2.26 | 2.55 | 1.97 | 0.13 | -0.02 | 0.36 | 1.465 | 0.772 | 82.12 | 12.6 |
| 10.6 | 1.52 | 1.21 | 1.66 | -0.34 | -0.19 | -0.50 | 2.25 | 2.39 | 2.04 | -0.04 | -0.16 | 0.08 | 1.437 | 0.776 | 83.32 | 12.8 |
| 10.7 | 1.36 | 1.14 | 1.51 | -0.28 | -0.09 | -0.39 | 2.27 | 2.40 | 2.35 | -0.11 | -0.26 | -0.17 | 1.420 | 0.826 | 89.53 | 13.4 |
| 10.8 | 1.20 | 0.82 | 0.95 | -0.20 | 0.01 | -0.20 | 2.20 | 2.39 | 2.35 | -0.19 | -0.25 | -0.22 | 1.325 | 0.873 | 95.55 | 14.2 |
| 10.9 | 1.13 | 0.63 | 0.73 | -0.09 | 0.07 | -0.14 | 2.15 | 2.10 | 1.87 | -0.18 | -0.25 | -0.19 | 1.231 | 0.829 | 91.55 | 13.1 |
| 11.0 | 0.98 | 0.60 | 0.89 | -0.05 | 0.14 | -0.12 | 2.15 | 1.88 | 1.59 | -0.14 | -0.21 | -0.22 | 1.197 | 0.781 | 87.03 | 11.9 |
| 11.1 | 0.85 | 0.65 | 1.07 | -0.04 | 0.17 | -0.04 | 2.00 | 1.66 | 1.54 | -0.08 | -0.19 | -0.26 | 1.181 | 0.734 | 82.55 | 10.8 |
| 11.2 | 0.85 | 0.77 | 1.12 | -0.09 | 0.22 | 0.05 | 1.91 | 1.59 | 1.63 | -0.10 | -0.11 | -0.24 | 1.194 | 0.717 | 81.39 | 10.4 |
| 11.3 | 0.79 | 0.78 | 1.08 | -0.05 | 0.17 | 0.10 | 1.89 | 1.60 | 1.65 | -0.15 | -0.09 | -0.20 | 1.185 | 0.723 | 82.86 | 10.6 |
| 11.4 | 0.66 | 0.77 | 1.04 | 0.02 | 0.27 | 0.19 | 1.83 | 1.52 | 1.64 | -0.14 | -0.12 | -0.18 | 1.156 | 0.719 | 83.06 | 10.8 |
| 11.5 | 0.66 | 0.88 | 1.07 | 0.05 | 0.34 | 0.28 | 1.68 | 1.56 | 1.65 | -0.09 | 0.03 | -0.03 | 1.165 | 0.699 | 81.46 | 10.6 |
| 11.6 | 0.62 | 0.70 | 0.99 | 0.06 | 0.26 | 0.16 | 1.75 | 1.73 | 1.80 | -0.05 | 0.17 | 0.16 | 1.160 | 0.758 | 89.15 | 11.8 |
| 11.7 | 0.39 | 0.40 | 0.69 | 0.03 | 0.13 | -0.03 | 1.67 | 1.54 | 1.82 | -0.01 | 0.19 | 0.09 | 1.058 | 0.792 | 93.93 | 13.2 |
| 11.8 | 0.28 | 0.39 | 0.47 | 0.01 | 0.09 | 0.00 | 1.38 | 1.18 | 1.55 | -0.01 | 0.16 | -0.03 | 0.949 | 0.720 | 86.16 | 12.2 |
| 11.9 | 0.35 | 0.60 | 0.54 | 0.01 | 0.04 | 0.06 | 1.16 | 1.01 | 1.28 | -0.01 | 0.18 | -0.01 | 0.934 | 0.615 | 74.21 | 9.4 |
| 12.0 | 0.45 | 0.71 | 0.64 | 0.00 | -0.03 | 0.04 | 1.00 | 1.02 | 1.19 | 0.00 | 0.14 | 0.01 | 0.956 | 0.559 | 67.99 | 7.7 |
| 12.1 | 0.58 | 0.75 | 0.68 | -0.02 | -0.05 | 0.04 | 0.91 | 0.97 | 1.14 | 0.00 | 0.09 | 0.01 | 0.969 | 0.519 | 63.69 | 6.6 |
| 12.5 | 0.83 | 0.98 | 0.83 | 0.03 | -0.01 | 0.03 | 0.84 | 0.93 | 0.97 | -0.06 | -0.01 | 0.01 | 1.037 | 0.441 | 55.92 | 4.5 |
| 13.0 | 1.05 | 1.08 | 1.00 | -0.02 | 0.03 | 0.04 | 0.83 | 0.94 | 0.98 | 0.02 | 0.00 | 0.01 | 1.103 | 0.415 | 54.68 | 4.0 |
| 13.5 | 1.01 | 0.93 | 0.99 | -0.04 | 0.03 | 0.06 | 0.98 | 1.02 | 0.93 | 0.03 | 0.02 | 0.07 | 1.085 | 0.451 | 61.68 | 4.6 |
| 14.0 | 0.92 | 0.98 | 0.94 | 0.00 | 0.01 | -0.04 | 0.86 | 0.94 | 0.87 | -0.01 | -0.01 | 0.10 | 1.059 | 0.420 | 59.62 | 4.1 |
| 14.5 | 0.99 | 0.93 | 0.99 | 0.01 | 0.01 | -0.04 | 0.81 | 0.91 | 0.76 | -0.02 | 0.00 | -0.02 | 1.060 | 0.389 | 57.21 | 3.5 |
| 15.0 | 1.06 | 1.00 | 1.09 | 0.04 | 0.04 | -0.02 | 0.71 | 0.74 | 0.71 | 0.06 | 0.04 | 0.02 | 1.078 | 0.333 | 50.67 | 2.7 |
| 15.5 | 1.07 | 1.03 | 1.08 | -0.08 | -0.03 | -0.08 | 0.75 | 0.78 | 0.76 | 0.01 | 0.04 | -0.02 | 1.086 | 0.351 | 55.20 | 3.0 |
| 16.0 | 1.07 | 1.06 | 1.05 | -0.06 | -0.01 | -0.01 | 0.74 | 0.77 | 0.75 | 0.02 | 0.02 | -0.01 | 1.087 | 0.347 | 56.24 | 2.9 |
| 16.5 | 1.16 | 1.05 | 1.14 | -0.03 | -0.03 | -0.04 | 0.74 | 0.76 | 0.67 | -0.01 | 0.00 | -0.01 | 1.107 | 0.325 | 54.41 | 2.6 |
| 17.0 | 1.10 | 1.11 | 1.16 | -0.03 | -0.02 | -0.01 | 0.77 | 0.73 | 0.73 | -0.04 | 0.00 | -0.02 | 1.111 | 0.334 | 57.63 | 2.7 |
| 17.5 | 1.12 | 1.11 | 1.17 | -0.02 | 0.02 | 0.01 | 0.76 | 0.77 | 0.79 | -0.02 | -0.02 | -0.01 | 1.120 | 0.346 | 61.37 | 2.9 |
| 18.0 | 1.11 | 1.07 | 1.13 | -0.01 | -0.02 | -0.02 | 0.74 | 0.75 | 0.77 | -0.03 | 0.01 | 0.00 | 1.104 | 0.340 | 62.04 | 2.8 |
| 18.5 | 1.12 | 1.09 | 1.14 | -0.02 | -0.01 | 0.01 | 0.74 | 0.77 | 0.77 | -0.02 | -0.01 | 0.00 | 1.111 | 0.341 | 63.96 | 2.8 |
| 19.0 | 1.10 | 1.10 | 1.12 | -0.01 | 0.00 | 0.00 | 0.77 | 0.82 | 0.83 | -0.03 | -0.02 | 0.01 | 1.112 | 0.363 | 69.90 | 3.1 |
| 19.5 | 1.11 | 1.03 | 1.08 | 0.00 | 0.01 | 0.01 | 0.77 | 0.80 | 0.82 | -0.01 | 0.00 | 0.00 | 1.096 | 0.362 | 71.60 | 3.1 |
| 20.0 | 1.08 | 1.02 | 1.06 | 0.02 | 0.01 | 0.00 | 0.82 | 0.75 | 0.82 | 0.00 | 0.00 | 0.00 | 1.089 | 0.366 | 74.23 | 3.2 |
| 20.5 | 1.05 | 1.02 | 1.04 | 0.00 | 0.01 | -0.02 | 0.77 | 0.76 | 0.80 | -0.01 | 0.00 | 0.01 | 1.080 | 0.358 | 74.41 | 3.0 |
| 21.0 | 1.03 | 1.03 | 1.02 | 0.00 | 0.02 | -0.01 | 0.81 | 0.76 | 0.82 | -0.02 | 0.01 | -0.02 | 1.077 | 0.368 | 78.32 | 3.2 |
| 21.5 | 1.01 | 1.05 | 1.00 | 0.01 | -0.01 | 0.01 | 0.80 | 0.77 | 0.80 | -0.01 | 0.00 | -0.01 | 1.074 | 0.367 | 80.05 | 3.2 |
| 22.0 | 0.99 | 1.01 | 1.00 | 0.01 | 0.01 | 0.01 | 0.78 | 0.81 | 0.78 | -0.03 | 0.02 | 0.01 | 1.066 | 0.370 | 82.61 | 3.2 |
| 22.5 | 1.02 | 0.97 | 0.97 | 0.01 | 0.00 | 0.02 | 0.79 | 0.80 | 0.81 | 0.00 | 0.01 | 0.00 | 1.062 | 0.376 | 85.67 | 3.3 |
| 23.0 | 0.97 | 0.96 | 0.98 | 0.01 | 0.01 | 0.01 | 0.85 | 0.80 | 0.80 | 0.00 | 0.00 | 0.03 | 1.059 | 0.386 | 90.06 | 3.5 |
| 23.5 | 0.93 | 0.90 | 0.93 | 0.02 | 0.00 | 0.00 | 0.84 | 0.82 | 0.84 | 0.01 | 0.02 | 0.03 | 1.039 | 0.399 | 95.10 | 3.7 |
| 24.0 | 0.92 | 0.87 | 0.89 | 0.00 | 0.00 | 0.00 | 0.87 | 0.84 | 0.83 | 0.01 | 0.02 | 0.01 | 1.030 | 0.411 | 99.92 | 4.0 |
| 24.5 | 0.83 | 0.86 | 0.87 | 0.00 | -0.01 | -0.03 | 0.89 | 0.84 | 0.85 | 0.03 | 0.00 | 0.03 | 1.017 | 0.424 | 105.30 | 4.2 |
| 25.0 | 0.77 | 0.78 | 0.80 | -0.02 | -0.02 | -0.03 | 0.86 | 0.83 | 0.81 | 0.01 | 0.00 | 0.00 | 0.980 | 0.424 | 107.47 | 4.4 |

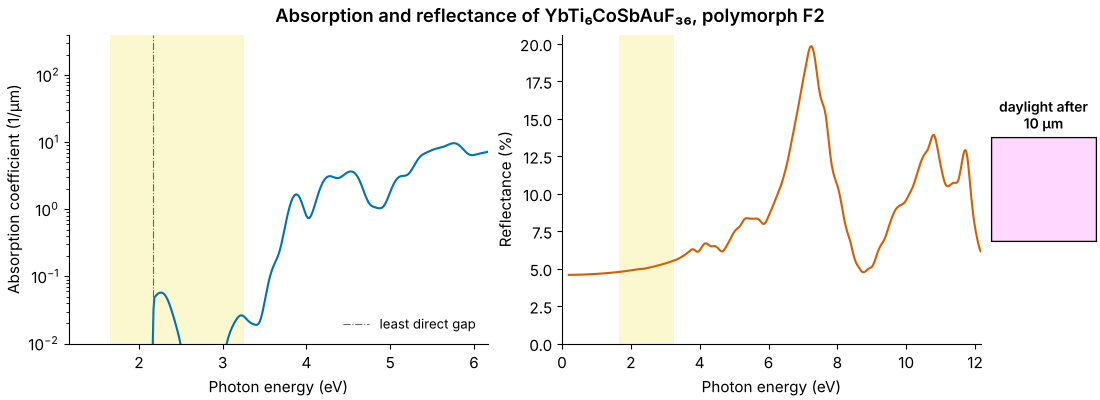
The absorption coefficient of the mean permittivity (left), and the reflectance face on as a mean over polarisations, smoothed by 0.05 eV (middle), moved up by 1.07 eV to HSE06's gap. Yellow marks the visible range. The square is the colour of daylight after 10 µm of the crystal, with no loss to reflection.

Daylight that has passed 10 µm of the crystal has the CIELAB coordinates L* 91, a* 23, b* -14, which is violet. With no shift it has L* 92, a* -18, b* 98, which is yellow. Daylight and the eye are the CIE's standards, D65 and the observer of 1931.

These are the most prominent peaks of the mean ε₂ between bands below 12 eV, after smoothing by 0.1 eV. The shares are those of the transitions within 0.25 eV of each, by the shells on which they start and end.

| Energy (eV) | ε₂ | Largest shares |
| --- | --- | --- |
| 4.46 | 0.24 | Co d → Ti d 34%, Au d → Ti d 27% and F p → Ti d 20% |
| 5.70 | 0.55 | Au d → Ti d 30%, F p → Ti d 20% and Co d → Ti d 15% |
| 7.24 | 3.72 | F p → Ti d 73% and F p → F p 13% |
| 10.68 | 2.29 | F p → Ti d 51% and F p → F p 14% |

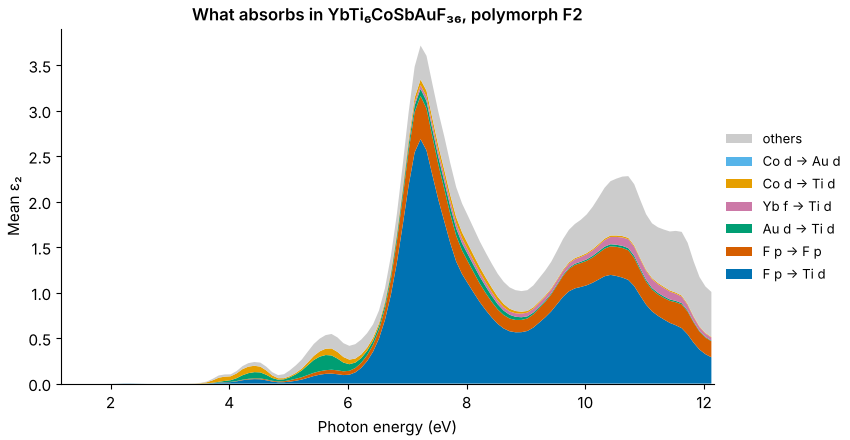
The mean ε₂, moved up by 1.07 eV to HSE06's gap, smoothed by 0.1 eV and split by the shells on which its transitions start and end. The shares are those at the coarser mesh's points, by the states' weights in the atoms' spheres.

#### Energy loss and films

A fast electron loses energy in proportion to −Im(1/ε), which peaks at a plasmon, where ε₁ passes through zero. A peak at which ε₁ stays far from zero comes from transitions between bands, and the main plasmon can lie above the range shown. Local fields, which are left out, move such peaks, and transitions above 30 eV count here only by their static part.

A free-standing film of thickness d passes the share |(1 − r²) e^(iδ) / (1 − r² e^(2iδ))|² of the light, with r = (√ε − 1)/(√ε + 1) and δ = 2π √ε d/λ. The table gives it in %, for the mean permittivity.

| Wavelength (nm) | 50 nm | 200 nm | 1000 nm |
| --- | --- | --- | --- |
| 193 | 54.2 | 10.5 | 0.0 |
| 248 | 75.8 | 62.9 | 14.4 |
| 355 | 79.4 | 93.7 | 87.6 |
| 405 | 82.2 | 81.5 | 97.4 |
| 486 | 85.9 | 87.0 | 81.3 |
| 589 | 89.2 | 99.1 | 85.9 |
| 656 | 91.0 | 99.6 | 91.4 |
| 1064 | 96.1 | 83.9 | 98.6 |
| 1550 | 98.1 | 84.5 | 100.0 |
| 2500 | 99.3 | 91.0 | 91.5 |

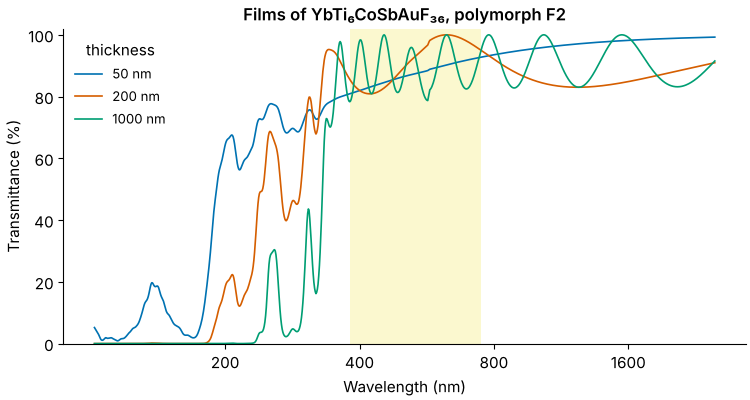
The transmittance of free-standing films of fine grains, with their interference fringes, moved up by 1.07 eV to HSE06's gap. Yellow marks the visible range.

#### Refractive index

Under the gap the principal indices are the roots of the tensor's eigenvalues, and the birefringence is the greatest less the least. The lattice's part, which lowers the index in the infrared, is left out.

| Wavelength (nm) | Least | Middle | Greatest | Mean | Birefringence |
| --- | --- | --- | --- | --- | --- |
| 656 | 1.553 | 1.561 | 1.580 | 1.565 | 0.026 |
| 1064 | 1.541 | 1.547 | 1.566 | 1.552 | 0.025 |
| 1550 | 1.538 | 1.543 | 1.562 | 1.548 | 0.025 |
| 2500 | 1.536 | 1.541 | 1.560 | 1.546 | 0.024 |
| 5000 | 1.535 | 1.540 | 1.559 | 1.545 | 0.024 |

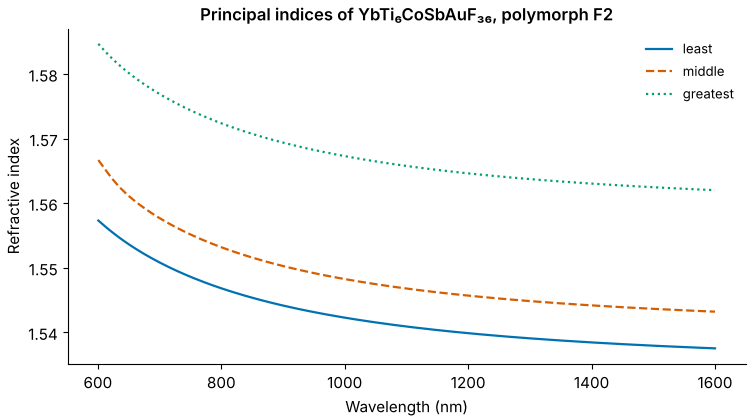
The three principal refractive indices where the crystal doesn't absorb by direct transitions, moved up by 1.07 eV to HSE06's gap. The lattice's part is left out.

Up to 1.62 eV the mean permittivity fits Sellmeier's form n² = 1.7549 + 0.6307 λ²/(λ² − 0.03845), with λ in µm, and misses by 7.9e-06 as a root mean square. From it come the group index, n − λ dn/dλ, and the dispersion of the group velocity, λ³/(2πc²) d²n/dλ². The lattice's part, which turns the dispersion negative in the infrared, is left out.

| Wavelength (nm) | Index | Group index | Dispersion (fs²/mm) |
| --- | --- | --- | --- |
| 1064 | 1.552 | 1.566 | 87 |
| 1550 | 1.548 | 1.555 | 57 |
| 2500 | 1.546 | 1.548 | 34 |

#### As a solar absorber

A film of thickness d with a mirror behind it absorbs the share 1 − exp(−2αd) of each energy in the standard spectrum AM1.5G (ASTM G173, 1000 W/m²), which gives its short-circuit current J. Its dark current is taken as the emission of a perfect absorber with its gap of 2.1362 eV, without spin–orbit coupling, at 300 K: J₀ = 2πq (kT)³ (x² + 2x + 2) exp(−x)/(h³c²) = 2.48e-30 mA/cm², with q the electron's charge and x the gap over kT. So a weak edge lowers the current, and isn't allowed to raise the open-circuit voltage, V = kT ln(J/J₀ + 1)/q. The efficiency is the greatest power on the diode's curve, J × V × the fill factor, over the sunlight's. All the sunlight above the gap would give 11.8 mA/cm² and 19.9%, which is Shockley and Queisser's limit. Defects, reflection and transport are left out.

| Thickness (nm) | J (mA/cm²) | Share of the light above the gap (%) | V (V) | Fill factor | Efficiency (%) |
| --- | --- | --- | --- | --- | --- |
| 50 | 0.04 | 0 | 1.681 | 0.921 | 0.1 |
| 100 | 0.08 | 1 | 1.698 | 0.922 | 0.1 |
| 200 | 0.16 | 1 | 1.715 | 0.923 | 0.3 |
| 500 | 0.37 | 3 | 1.736 | 0.923 | 0.6 |
| 1000 | 0.65 | 6 | 1.751 | 0.924 | 1.1 |
| 2000 | 1.14 | 10 | 1.766 | 0.924 | 1.9 |
| 5000 | 2.28 | 19 | 1.784 | 0.925 | 3.8 |

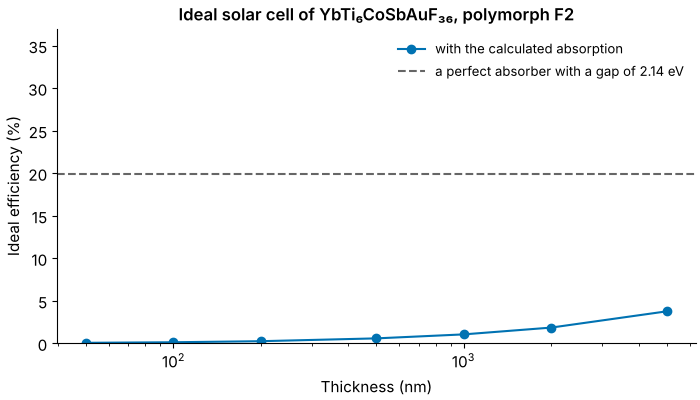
An ideal solar cell's efficiency against the film's thickness, with two passes of the light and a perfect absorber's dark current.

#### Error bars

Each value was found again from the coarser mesh's spectrum, and with the gap raised by its own error bar. Its error bar is the root of the sum of the two changes' squares. That covers the sampling of the Brillouin zone alone. The last column has each value with r²SCAN+rVV10+U's own gap. Neither covers excitons, local fields or the lattice's motion.

|  | Finer mesh | Coarser mesh | Gap raised by its error bar | ± | Shifted by 1.38 eV | With no shift |
| --- | --- | --- | --- | --- | --- | --- |
| Mean electronic permittivity after the shift | 2.386 | 2.386 | 2.384 | 0.001 | 2.346 | 2.549 |
| Least principal permittivity | 2.355 | 2.355 | 2.354 | 0.001 | 2.317 | 2.512 |
| Greatest principal permittivity | 2.430 | 2.430 | 2.428 | 0.002 | 2.389 | 2.601 |
| Mean index at 1064 nm | 1.5516 | 1.5518 | 1.5512 | 0.0005 | 1.5381 | – |
| Birefringence at 1064 nm without local fields | 0.0249 | 0.0251 | 0.0249 | 0.0002 | 0.0239 | – |
| Energy at which absorption first reaches 1 per µm (eV) | 3.790 | 3.801 | 3.801 | 0.015 | 4.091 | 2.755 |
| Absorption 0.5 eV above the least direct gap (1/µm) | 0.00 | 0.00 | 0.00 | 0.00 | 0.00 | 0.00 |
| Absorption 1 eV above the least direct gap (1/µm) | 0.02 | 0.01 | 0.02 | 0.01 | 0.03 | 0.01 |
| Ideal solar efficiency of a 500 nm film (%) | 0.59 | 0.62 | 0.58 | 0.04 | 0.36 | 2.27 |
| Ideal solar efficiency of a 2 µm film (%) | 1.86 | 2.02 | 1.86 | 0.16 | 1.34 | 4.44 |
| Solar limit of a perfect absorber with the same gap (%) | 19.92 | 19.92 | 19.68 | 0.24 | 13.66 | 32.02 |
| Reflectance at 589 nm (%) | 4.93 | 4.94 | 4.92 | 0.01 | 4.71 | 5.87 |

The error bar of HSE06's gaps is the 0.0111 eV between its two meshes, and covers the mesh alone.

#### Limits

The filling of the f shell comes from one start, and other fillings weren't searched here.

The shift rests on HSE06. Another hybrid can give another gap, which the error bars don't cover.

Local fields differ between the axes, so they can change the birefringence by far more than its error bar here. A self-consistent response to a field includes them, and this spectrum doesn't.

Gaussians at a few k-points give the absorption just above the edge as separate bumps, and what they spill under the least direct gap is cut from ε₂ but kept in ε₁. So the onset and any thin film's efficiency are rough.

Transitions within an open shell (d–d or f–f), which are weak but can set a crystal's colour, aren't described by independent electrons. Nor are the multiplets and the pull of a hole left in such a shell, so an edge that starts on one is rough.



Further known sources of error: the limited number of empty bands.

## Molecular dynamics of YbTi6CoSbAuF36, polymorph F2

Classical molecular dynamics in a learned interatomic potential, by velocity Verlet with stochastic rescaling of the velocities and of the cell, which sample the constant-temperature, constant-pressure ensemble. It asks whether the structure survives heat, where it melts, and how its atoms move. The nuclei are classical, which overstates the heat capacity and the expansion of light or stiffly bound atoms near room temperature, and understates their motion. The potential has no explicit electrons or spins. The runs last tens of picoseconds in small boxes, so surviving them shows that nothing happens quickly, and says nothing of slow decomposition.

Polymorph F2 has several orderings. Only F2-1 was run, and it stands for orderings that have 100% of the weight at 300 K. No run is long enough for the orderings to come to equilibrium, so each keeps the one that it began with unless atoms are seen to move.

### The box

Relaxed again in the learned potential, the cell has 46 atoms, with a = 5.378, b = 11.225 and c = 11.586 Å, α = 93.5°, β = 94.6° and γ = 102.1°. Its volume is 14.770 Å³ per atom, 3.1% more than in r²SCAN+rVV10. This is the smallest cell with its shortest edges, and all directions below refer to it.

| Atom | Element | x | y | z |
| --- | --- | --- | --- | --- |
| 1 | F | 0.5783 | 0.4329 | 0.0251 |
| 2 | F | 0.7518 | 0.7754 | 0.4222 |
| 3 | F | 0.5459 | 0.5330 | 0.4683 |
| 4 | F | 0.7498 | 0.6950 | 0.6256 |
| 5 | F | 0.6600 | 0.9971 | 0.3997 |
| 6 | F | 0.4845 | 0.6523 | 0.0462 |
| 7 | F | 0.6969 | 0.0742 | 0.8694 |
| 8 | F | 0.2379 | 0.8521 | 0.0340 |
| 9 | F | 0.5324 | 0.0764 | 0.0800 |
| 10 | F | 0.7443 | 0.8941 | 0.0011 |
| 11 | F | 0.2106 | 0.0494 | 0.9005 |
| 12 | F | 0.3694 | 0.8636 | 0.8189 |
| 13 | F | 0.2831 | 0.6773 | 0.3775 |
| 14 | F | 0.7931 | 0.3809 | 0.5721 |
| 15 | F | 0.7588 | 0.4750 | 0.8255 |
| 16 | F | 0.2391 | 0.0632 | 0.6663 |
| 17 | F | 0.9987 | 0.7938 | 0.2346 |
| 18 | F | 0.3980 | 0.5071 | 0.2153 |
| 19 | F | 0.1658 | 0.3458 | 0.4043 |
| 20 | F | 0.6977 | 0.7002 | 0.8486 |
| 21 | F | 0.9354 | 0.0193 | 0.2210 |
| 22 | F | 0.0727 | 0.2302 | 0.8054 |
| 23 | F | 0.8379 | 0.3048 | 0.1490 |
| 24 | F | 0.4445 | 0.8516 | 0.5640 |
| 25 | F | 0.8663 | 0.9120 | 0.7556 |
| 26 | F | 0.3342 | 0.2706 | 0.1592 |
| 27 | F | 0.2413 | 0.6239 | 0.5979 |
| 28 | F | 0.6391 | 0.3565 | 0.3456 |
| 29 | F | 0.9584 | 0.6192 | 0.0202 |
| 30 | F | 0.5347 | 0.8245 | 0.2283 |
| 31 | F | 0.3066 | 0.5122 | 0.8605 |
| 32 | F | 0.8829 | 0.5322 | 0.2219 |
| 33 | F | 0.1283 | 0.9593 | 0.4198 |
| 34 | F | 0.4321 | 0.1956 | 0.4890 |
| 35 | F | 0.3381 | 0.3850 | 0.6244 |
| 36 | F | 0.7587 | 0.0930 | 0.6376 |
| 37 | Ti | 0.8430 | 0.9065 | 0.3128 |
| 38 | Ti | 0.9817 | 0.0699 | 0.7583 |
| 39 | Ti | 0.6078 | 0.3861 | 0.1805 |
| 40 | Ti | 0.4978 | 0.6980 | 0.5224 |
| 41 | Ti | 0.4623 | 0.3612 | 0.4813 |
| 42 | Ti | 0.6418 | 0.5785 | 0.9324 |
| 43 | Co | 0.4401 | 0.0237 | 0.5278 |
| 44 | Sb | 0.4683 | 0.9603 | 0.9565 |
| 45 | Yb | 0.2222 | 0.6603 | 0.1869 |
| 46 | Au | 0.0446 | 0.4431 | 0.7176 |

It was repeated 3×2×1 times, which gives 276 atoms and a box 11.5 Å wide at its narrowest. The time step was 2 fs, set by the lightest atom.

### Heating until it flows

Three independent runs began at 100 K and were heated at 20 K/ps at zero pressure, with the cell free to change size and shape. The first run's table has every element. Each row is a mean over 2 ps. An element's order is the projection of its 20 strongest Bragg amplitudes on those of the crystal at rest, Re Σ F(hkl) F₀(hkl)* / Σ |F₀(hkl)|². Vibration lowers it gently, and melting takes it to 0. Its move is the mean squared shift, in Å², of its atoms' mean positions since two rows before. The order counts as lost from where its mean over the atoms stays under 0.25, which sliding layers or turning groups can bring about too. The box flows from where every element's move stays over 1.5 Å².

| T (K) | Enthalpy (meV/atom) | V (Å³/atom) | F order | Ti order | Co order | Sb order | Yb order | Au order | Mean order | F move | Ti move | Co move | Sb move | Yb move | Au move |
| --- | --- | --- | --- | --- | --- | --- | --- | --- | --- | --- | --- | --- | --- | --- | --- |
| 120 | 0.0 | 14.852 | 0.96 | 0.98 | 1.00 | 1.00 | 1.00 | 1.00 | 0.97 | 0.00 | 0.00 | 0.00 | 0.00 | 0.00 | 0.00 |
| 160 | 10.3 | 14.796 | 0.94 | 0.98 | 1.00 | 1.00 | 1.00 | 1.00 | 0.95 | 0.01 | 0.00 | 0.00 | 0.00 | 0.00 | 0.00 |
| 200 | 20.3 | 14.857 | 0.92 | 0.96 | 0.99 | 0.99 | 0.99 | 0.99 | 0.93 | 0.00 | 0.00 | 0.00 | 0.00 | 0.00 | 0.00 |
| 240 | 31.5 | 14.861 | 0.91 | 0.96 | 0.99 | 0.99 | 0.99 | 0.99 | 0.92 | 0.02 | 0.01 | 0.01 | 0.01 | 0.01 | 0.01 |
| 280 | 39.0 | 14.946 | 0.91 | 0.96 | 0.99 | 0.99 | 0.99 | 0.99 | 0.93 | 0.01 | 0.00 | 0.00 | 0.01 | 0.00 | 0.00 |
| 320 | 50.6 | 14.910 | 0.91 | 0.96 | 0.99 | 0.99 | 0.99 | 0.99 | 0.92 | 0.01 | 0.01 | 0.01 | 0.01 | 0.01 | 0.01 |
| 360 | 62.0 | 15.009 | 0.89 | 0.96 | 0.99 | 0.99 | 0.99 | 0.99 | 0.91 | 0.01 | 0.01 | 0.01 | 0.01 | 0.01 | 0.01 |
| 400 | 74.5 | 15.083 | 0.89 | 0.96 | 0.99 | 0.99 | 0.99 | 0.98 | 0.91 | 0.02 | 0.02 | 0.02 | 0.01 | 0.01 | 0.01 |
| 440 | 87.9 | 15.160 | 0.89 | 0.97 | 0.99 | 0.98 | 0.99 | 0.98 | 0.91 | 0.01 | 0.00 | 0.01 | 0.00 | 0.00 | 0.01 |
| 480 | 94.5 | 15.162 | 0.86 | 0.96 | 0.99 | 0.98 | 0.99 | 0.99 | 0.88 | 0.03 | 0.01 | 0.00 | 0.04 | 0.01 | 0.01 |
| 520 | 107.5 | 15.254 | 0.86 | 0.96 | 0.99 | 0.98 | 0.99 | 0.98 | 0.88 | 0.01 | 0.00 | 0.00 | 0.01 | 0.01 | 0.01 |
| 560 | 116.7 | 15.165 | 0.82 | 0.95 | 0.98 | 0.95 | 0.99 | 0.97 | 0.85 | 0.06 | 0.01 | 0.01 | 0.10 | 0.00 | 0.04 |
| 600 | 127.6 | 15.353 | 0.80 | 0.94 | 0.98 | 0.97 | 0.98 | 0.94 | 0.84 | 0.03 | 0.01 | 0.01 | 0.02 | 0.01 | 0.07 |
| 640 | 135.9 | 15.311 | 0.75 | 0.92 | 0.98 | 0.97 | 0.97 | 0.93 | 0.79 | 0.07 | 0.01 | 0.01 | 0.09 | 0.01 | 0.05 |
| 680 | 147.3 | 15.397 | 0.73 | 0.89 | 0.97 | 0.92 | 0.97 | 0.92 | 0.77 | 0.07 | 0.02 | 0.02 | 0.10 | 0.02 | 0.15 |
| 720 | 158.1 | 15.347 | 0.68 | 0.86 | 0.96 | 0.91 | 0.96 | 0.88 | 0.72 | 0.04 | 0.01 | 0.01 | 0.07 | 0.01 | 0.14 |
| 760 | 174.4 | 15.337 | 0.72 | 0.89 | 0.97 | 0.96 | 0.97 | 0.90 | 0.77 | 0.08 | 0.04 | 0.02 | 0.12 | 0.04 | 0.54 |
| 800 | 189.4 | 15.354 | 0.66 | 0.90 | 0.97 | 0.93 | 0.98 | 0.91 | 0.71 | 0.18 | 0.03 | 0.02 | 0.27 | 0.01 | 0.15 |
| 840 | 186.3 | 15.310 | 0.65 | 0.91 | 0.97 | 0.91 | 0.97 | 0.90 | 0.71 | 0.32 | 0.04 | 0.02 | 0.12 | 0.02 | 0.63 |
| 880 | 203.9 | 15.482 | 0.65 | 0.89 | 0.97 | 0.91 | 0.97 | 0.94 | 0.70 | 0.23 | 0.05 | 0.02 | 0.23 | 0.02 | 0.09 |
| 920 | 220.3 | 15.547 | 0.63 | 0.89 | 0.96 | 0.89 | 0.97 | 0.95 | 0.69 | 0.29 | 0.05 | 0.06 | 0.24 | 0.03 | 0.50 |
| 960 | 223.9 | 15.450 | 0.63 | 0.88 | 0.96 | 0.92 | 0.97 | 0.88 | 0.69 | 0.14 | 0.03 | 0.02 | 0.18 | 0.02 | 0.21 |
| 1000 | 236.5 | 15.158 | 0.57 | 0.85 | 0.96 | 0.91 | 0.97 | 0.88 | 0.64 | 0.23 | 0.09 | 0.06 | 0.25 | 0.07 | 0.24 |
| 1040 | 251.8 | 15.395 | 0.55 | 0.82 | 0.97 | 0.92 | 0.96 | 0.89 | 0.62 | 0.19 | 0.09 | 0.04 | 0.16 | 0.06 | 0.11 |
| 1080 | 257.0 | 15.909 | 0.49 | 0.79 | 0.95 | 0.75 | 0.96 | 0.85 | 0.57 | 0.48 | 0.17 | 0.07 | 0.89 | 0.08 | 0.36 |
| 1120 | 273.8 | 15.934 | 0.36 | 0.71 | 0.91 | 0.60 | 0.94 | 0.84 | 0.45 | 0.87 | 0.20 | 0.19 | 1.45 | 0.08 | 0.31 |
| 1160 | 289.1 | 16.107 | 0.32 | 0.66 | 0.88 | 0.67 | 0.90 | 0.78 | 0.41 | 1.53 | 0.25 | 0.22 | 0.50 | 0.27 | 0.62 |
| 1200 | 308.4 | 15.912 | 0.29 | 0.65 | 0.83 | 0.64 | 0.84 | 0.72 | 0.38 | 1.19 | 0.26 | 0.20 | 0.64 | 0.40 | 0.40 |
| 1240 | 311.1 | 16.009 | 0.29 | 0.61 | 0.83 | 0.65 | 0.88 | 0.71 | 0.38 | 1.29 | 0.43 | 0.47 | 0.64 | 0.19 | 0.64 |
| 1280 | 346.2 | 16.336 | 0.19 | 0.44 | 0.65 | 0.43 | 0.78 | 0.74 | 0.26 | 2.17 | 1.01 | 1.96 | 1.16 | 0.50 | 1.86 |
| 1320 | 351.8 | 16.905 | 0.09 | 0.32 | 0.44 | 0.33 | 0.77 | 0.63 | 0.16 | 2.64 | 1.03 | 2.77 | 1.45 | 0.43 | 3.17 |
| 1360 | 391.0 | 17.959 | 0.04 | 0.21 | 0.30 | 0.32 | 0.63 | 0.32 | 0.09 | 4.29 | 2.35 | 2.93 | 2.66 | 1.92 | 10.58 |
| 1400 | 414.4 | 19.279 | 0.02 | 0.05 | 0.23 | 0.17 | 0.32 | 0.21 | 0.04 | 10.31 | 7.38 | 7.99 | 7.31 | 4.94 | 23.05 |
| 1440 | 425.1 | 19.487 | -0.01 | 0.00 | 0.06 | 0.12 | 0.16 | 0.01 | 0.00 | 19.71 | 17.74 | 12.06 | 12.09 | 4.60 | 30.86 |
| 1480 | 426.6 | 19.859 | -0.01 | -0.02 | 0.01 | 0.04 | 0.13 | -0.03 | -0.01 | 16.19 | 13.56 | 11.58 | 7.31 | 10.63 | 14.24 |
| 1520 | 476.3 | 20.467 | 0.01 | 0.00 | 0.04 | 0.00 | 0.15 | -0.01 | 0.01 | 17.25 | 15.51 | 10.42 | 3.58 | 7.91 | 8.12 |
| 1560 | 497.8 | 22.041 | 0.00 | 0.00 | 0.04 | -0.10 | 0.10 | -0.06 | 0.00 | 20.36 | 18.42 | 16.42 | 4.28 | 11.04 | 18.97 |
| 1600 | 488.2 | 22.188 | -0.01 | 0.01 | 0.08 | -0.06 | 0.06 | -0.06 | -0.01 | 25.35 | 22.04 | 13.19 | 20.51 | 9.35 | 25.99 |

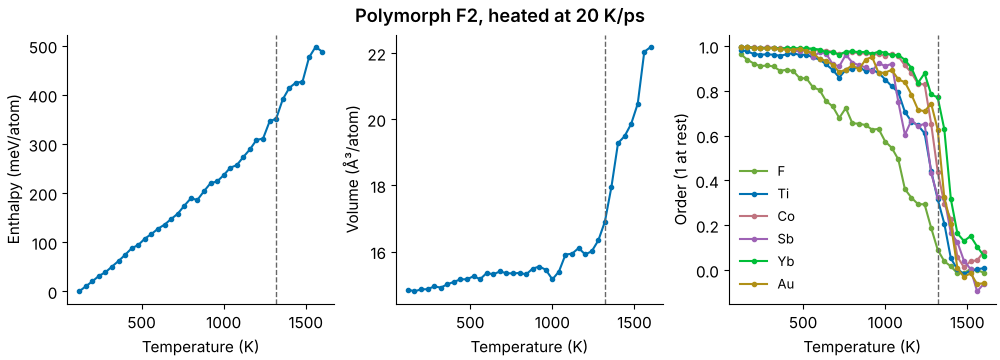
The enthalpy (from the first point), volume and each element's order as polymorph F2 is heated at 20 K/ps in the learned potential. The dashed line, at 1320 K, is where the order's mean over the atoms falls under 0.25 for good.

Heated at 20 K/ps, the crystal lost its order at about 1320 K, and all its atoms flowed from about 1360 K. A perfect crystal with no surface superheats at this rate, so it would melt below where it flowed.

Another run, with the order's mean over the atoms, and the least move among the elements:

| T (K) | Enthalpy (meV/atom) | V (Å³/atom) | Mean order | Move |
| --- | --- | --- | --- | --- |
| 120 | 0.0 | 14.799 | 0.97 | 0.00 |
| 160 | 10.4 | 14.897 | 0.96 | 0.00 |
| 200 | 22.5 | 14.862 | 0.93 | 0.01 |
| 240 | 32.2 | 15.009 | 0.93 | 0.01 |
| 280 | 43.2 | 14.955 | 0.91 | 0.01 |
| 320 | 51.8 | 14.918 | 0.91 | 0.01 |
| 360 | 67.6 | 14.912 | 0.88 | 0.00 |
| 400 | 77.9 | 15.068 | 0.89 | 0.01 |
| 440 | 83.1 | 15.201 | 0.89 | 0.00 |
| 480 | 96.9 | 15.149 | 0.88 | 0.01 |
| 520 | 110.8 | 15.238 | 0.88 | 0.00 |
| 560 | 117.2 | 15.182 | 0.87 | 0.00 |
| 600 | 129.3 | 15.162 | 0.85 | 0.00 |
| 640 | 144.4 | 15.376 | 0.83 | 0.00 |
| 680 | 151.5 | 15.309 | 0.79 | 0.00 |
| 720 | 162.5 | 15.470 | 0.80 | 0.00 |
| 760 | 171.0 | 15.282 | 0.82 | 0.01 |
| 800 | 183.4 | 15.403 | 0.75 | 0.02 |
| 840 | 202.6 | 15.526 | 0.73 | 0.02 |
| 880 | 212.1 | 15.545 | 0.69 | 0.02 |
| 920 | 215.0 | 15.750 | 0.66 | 0.05 |
| 960 | 228.5 | 15.670 | 0.54 | 0.14 |
| 1000 | 244.1 | 15.822 | 0.59 | 0.07 |
| 1040 | 255.6 | 15.762 | 0.61 | 0.12 |
| 1080 | 277.2 | 15.805 | 0.56 | 0.19 |
| 1120 | 285.9 | 15.940 | 0.48 | 0.04 |
| 1160 | 301.6 | 16.237 | 0.38 | 0.13 |
| 1200 | 317.3 | 16.889 | 0.22 | 0.47 |
| 1240 | 331.6 | 18.024 | 0.09 | 1.48 |
| 1280 | 365.7 | 18.580 | 0.09 | 0.88 |
| 1320 | 384.6 | 18.851 | 0.07 | 2.82 |
| 1360 | 412.7 | 19.376 | 0.02 | 3.43 |
| 1400 | 419.6 | 19.851 | 0.00 | 4.70 |
| 1440 | 450.3 | 21.048 | 0.01 | 6.73 |
| 1480 | 441.9 | 21.744 | 0.02 | 6.50 |
| 1520 | 462.9 | 22.098 | 0.01 | 3.83 |
| 1560 | 487.2 | 23.440 | 0.00 | 6.76 |

Another run, with the order's mean over the atoms, and the least move among the elements:

| T (K) | Enthalpy (meV/atom) | V (Å³/atom) | Mean order | Move |
| --- | --- | --- | --- | --- |
| 120 | 0.0 | 14.937 | 0.98 | 0.00 |
| 160 | 10.4 | 14.896 | 0.96 | 0.00 |
| 200 | 19.2 | 14.824 | 0.95 | 0.00 |
| 240 | 31.5 | 14.915 | 0.95 | 0.00 |
| 280 | 41.6 | 14.986 | 0.94 | 0.00 |
| 320 | 53.2 | 14.826 | 0.92 | 0.00 |
| 360 | 64.9 | 15.023 | 0.88 | 0.00 |
| 400 | 70.4 | 15.077 | 0.88 | 0.00 |
| 440 | 88.5 | 15.248 | 0.88 | 0.00 |
| 480 | 95.6 | 15.202 | 0.85 | 0.00 |
| 520 | 109.0 | 15.164 | 0.84 | 0.01 |
| 560 | 116.4 | 15.072 | 0.82 | 0.01 |
| 600 | 129.9 | 15.370 | 0.83 | 0.00 |
| 640 | 136.4 | 15.288 | 0.81 | 0.01 |
| 680 | 149.0 | 15.416 | 0.79 | 0.00 |
| 720 | 161.6 | 15.516 | 0.80 | 0.01 |
| 760 | 169.9 | 15.310 | 0.78 | 0.01 |
| 800 | 183.6 | 15.610 | 0.77 | 0.01 |
| 840 | 197.5 | 15.693 | 0.75 | 0.02 |
| 880 | 208.4 | 15.665 | 0.69 | 0.01 |
| 920 | 218.9 | 15.417 | 0.65 | 0.02 |
| 960 | 233.0 | 15.666 | 0.65 | 0.02 |
| 1000 | 250.2 | 15.824 | 0.55 | 0.06 |
| 1040 | 256.8 | 15.814 | 0.49 | 0.06 |
| 1080 | 276.7 | 16.211 | 0.47 | 0.06 |
| 1120 | 286.4 | 16.243 | 0.46 | 0.07 |
| 1160 | 303.2 | 16.266 | 0.35 | 0.24 |
| 1200 | 327.3 | 16.926 | 0.22 | 0.68 |
| 1240 | 326.8 | 17.094 | 0.11 | 0.91 |
| 1280 | 371.7 | 17.894 | 0.05 | 0.87 |
| 1320 | 390.7 | 18.992 | 0.05 | 3.59 |
| 1360 | 406.2 | 19.806 | -0.01 | 4.39 |
| 1400 | 422.9 | 20.825 | 0.01 | 6.41 |
| 1440 | 423.7 | 21.096 | -0.01 | 6.63 |
| 1480 | 449.8 | 21.988 | 0.01 | 6.44 |
| 1520 | 465.0 | 22.944 | -0.01 | 6.62 |
| 1560 | 492.7 | 23.523 | 0.01 | 15.29 |
| 1600 | 495.6 | 24.764 | 0.01 | 8.06 |

Read in the same way, the runs give:

| Run | Order lost (K) | Flows (K) |
| --- | --- | --- |
| 1 | 1320 | 1360 |
| 2 | 1200 | 1320 |
| 3 | 1200 | 1320 |

Over 3 independent heating runs the order was lost at 1240 ± 40 K. That error is the runs' scatter, and leaves out the potential's own. It is the standard error of the mean, or half the step between rows if that is larger.

### The crystal beside its own melt

A second copy of the box was melted, and cooled to 1000 K. That melt and the crystal were each followed there for 8 ps at zero pressure. The enthalpy is from the crystal at rest. Errors are from five blocks, and are doubled, since blocks so short are correlated.

|  | Enthalpy (meV/atom) | V (Å³/atom) |
| --- | --- | --- |
| Crystal | 281.3 ± 3.4 | 15.876 ± 0.098 |
| Melt | 334.1 ± 3.8 | 21.144 ± 0.266 |

So the difference in enthalpy at that temperature is 334.1 − 281.3 = 53 ± 5 meV per atom, and the volume changes by 21.144/15.876 − 1 = 33%. A melt that is thick at that temperature may not have had time to settle, which those errors leave out. This is not given as a heat of melting, since a separate melt at 960 K took 26.3 Å³ per atom, against 22.2 in a shorter run.

That separate melt had volumes of 25.70, 26.66, 27.99, 28.16, 30.40, 26.43, 24.59, 23.72, 23.83 and 25.47 Å³ per atom in successive tenths of its run.

A surface takes away the barrier to melting, so such a melt was stacked on a slab of the crystal 31.6 Å thick, cut across the a axis where that leaves the least dipole. That gave 828 atoms, 55.7 Å long, with two interfaces of 265 Å². Copies settled for 4 ps at each temperature and then ran for 40 ps at zero pressure. Melting takes up heat and freezing gives it out, so the enthalpy shows which side grows. The table has it in meV per atom, from the mean of each run's first three values.

| Time (ps) | 810 K | 910 K | 1010 K | 1110 K | 1210 K | 1310 K |
| --- | --- | --- | --- | --- | --- | --- |
| 1 | 1.8 | 2.3 | -2.5 | 4.8 | -5.5 | -11.7 |
| 3 | -2.3 | 2.4 | -0.9 | -0.9 | 0.0 | 0.9 |
| 5 | 0.5 | -4.7 | 3.5 | -3.9 | 5.5 | 10.8 |
| 7 | -2.6 | 0.1 | 5.5 | 11.0 | 4.0 | 13.7 |
| 9 | 0.9 | 0.1 | -2.4 | 5.2 | -2.1 | 13.2 |
| 11 | 0.0 | 2.5 | 5.8 | 17.1 | 6.1 | 13.4 |
| 13 | 1.2 | 1.3 | 9.2 | 18.6 | 6.1 | 16.7 |
| 15 | -5.1 | 1.4 | 9.6 | 19.2 | 8.3 | 21.8 |
| 17 | 0.1 | -4.9 | 6.6 | 25.6 | 14.0 | 25.0 |
| 19 | -2.9 | -0.9 | 3.0 | 16.1 | 25.3 | 33.7 |
| 21 | 1.2 | -2.3 | 9.3 | 11.6 | 21.4 | 36.7 |
| 23 | -1.3 | 5.3 | 8.2 | 8.9 | 25.2 | 26.9 |
| 25 | -3.1 | 4.1 | 7.5 | 19.8 | 25.6 | 27.1 |
| 27 | -0.1 | 10.2 | 19.3 | 20.1 | 24.3 | 28.7 |
| 29 | 1.7 | 12.4 | 8.9 | 14.0 | 22.1 | 33.2 |
| 31 | -3.0 | 8.8 | 10.7 | 15.4 | 19.3 | 36.8 |
| 33 | -4.0 | 13.8 | 12.7 | 17.9 | 23.5 | 33.3 |
| 35 | -6.4 | 13.0 | 16.0 | 26.2 | 17.9 | 36.5 |
| 37 | -8.6 | 11.5 | 16.7 | 21.6 | 17.2 | 38.2 |
| 39 | -2.8 | 13.5 | 14.3 | 30.2 | 18.3 | 34.5 |

The mean of the last three values, over the melt's excess enthalpy of 53 meV per atom, is the run's rise. It misses what melted sooner, so it can be small in a hot run whose slab has gone. Its error is from the scatter between successive values, taken 1.6 times since they are correlated. The table also gives the share of each element's atoms in the slab that ended within 1.5 Å of where they began, and the share of the melt's atoms within 0.7 Å of the crystal's lattice, carried on beyond its faces, at the start and at the end. A run melts if its rise is over 6% and over twice its error. If instead no element kept 30% of its places, its slab counts as gone, by melting while it settled, provided that a colder run melted. Otherwise it has only left its places, as sliding would do too. It grows if half the melt ends on the lattice, or if the enthalpy fell by 6% and the share on the lattice rose by 10 points, since a cold melt also gives out heat by relaxing.

| T (K) | Rise (%) | F kept (%) | Ti kept (%) | Co kept (%) | Sb kept (%) | Yb kept (%) | Au kept (%) | Melt on the lattice (%) | Verdict |
| --- | --- | --- | --- | --- | --- | --- | --- | --- | --- |
| 810 | -11 ± 6 | 62 | 78 | 83 | 58 | 92 | 75 | 5 to 7 | steady |
| 910 | 24 ± 7 | 32 | 44 | 50 | 17 | 67 | 25 | 8 to 8 | melts |
| 1010 | 30 ± 9 | 6 | 12 | 0 | 8 | 33 | 0 | 4 to 5 | melts |
| 1110 | 49 ± 12 | 1 | 3 | 0 | 0 | 0 | 0 | 6 to 5 | melts |
| 1210 | 34 ± 8 | 0 | 1 | 0 | 0 | 0 | 0 | 4 to 3 | melts |
| 1310 | 69 ± 9 | 0 | 0 | 0 | 0 | 0 | 0 | 8 to 4 | melts |

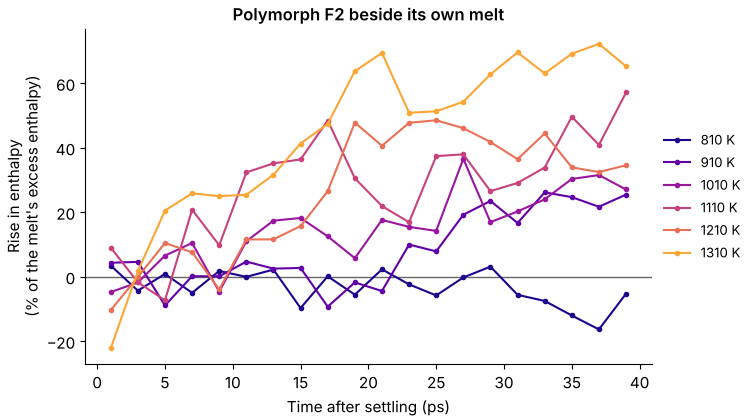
The enthalpy of a box of polymorph F2 and its melt against time, at 6 temperatures, from each run's start and as a share of the melt's excess enthalpy. A rising line is melting, and a falling one is growth or a relaxing melt. A level line is a slab that neither melts nor grows, or one that has already gone.

Beside its own melt it melted from 910 K, and at 810 K did not clearly melt in 40 ps. It was never seen to grow, so the melting point may be well below 910 K, and below runs in which the slab stood. A complex crystal grows far more slowly than it melts, and a slab this thin can melt a little below the bulk. This is melting to a liquid of the same composition, and a real sample may first split into other compounds, which takes longer than any of these runs.

### Runs at fixed temperatures

Independent runs began from the crystal at rest. Each settled for 10 ps and was measured for 20 ps at zero pressure, and then ran for 20 ps in its mean cell with a weak thermostat, so that the vibrations are undisturbed. The temperatures were chosen from the runs above. The enthalpy is measured from the crystal at rest, and errors are from five blocks.

| T set (K) | T found (K) | Enthalpy (meV/atom) | V (Å³/atom) | a (Å) | b (Å) | c (Å) | α (°) | β (°) | γ (°) |
| --- | --- | --- | --- | --- | --- | --- | --- | --- | --- |
| 300 | 303 | 79.1 ± 0.3 | 14.922 ± 0.054 | 5.396 ± 0.005 | 11.239 ± 0.015 | 11.665 ± 0.024 | 94.08 ± 0.35 | 94.40 ± 0.11 | 102.25 ± 0.14 |
| 425 | 413 | 108.5 ± 0.9 | 15.140 ± 0.034 | 5.435 ± 0.004 | 11.242 ± 0.016 | 11.696 ± 0.021 | 93.38 ± 0.10 | 94.14 ± 0.23 | 101.43 ± 0.41 |
| 550 | 563 | 149.4 ± 1.8 | 15.213 ± 0.039 | 5.424 ± 0.015 | 11.303 ± 0.022 | 11.805 ± 0.022 | 92.89 ± 0.28 | 94.08 ± 0.19 | 103.55 ± 0.60 |
| 700 | 701 | 187.8 ± 1.4 | 15.402 ± 0.024 | 5.436 ± 0.010 | 11.303 ± 0.036 | 11.852 ± 0.019 | 93.91 ± 0.26 | 94.12 ± 0.30 | 101.66 ± 0.43 |
| 825 | 835 | 226.0 ± 1.3 | 15.444 ± 0.086 | 5.415 ± 0.009 | 11.326 ± 0.039 | 11.916 ± 0.031 | 93.16 ± 0.27 | 94.45 ± 0.12 | 102.06 ± 0.41 |

A run that is still changing shows a drift. These are successive tenths of each measured stretch, as the enthalpy in meV per atom and V in Å³ per atom.

| Tenth | 300 K | 425 K | 550 K | 700 K | 825 K |
| --- | --- | --- | --- | --- | --- |
| 1 | 77.6, 14.975 | 111.9, 15.222 | 144.3, 15.114 | 188.3, 15.527 | 222.5, 15.387 |
| 2 | 80.7, 14.922 | 111.0, 15.108 | 144.8, 15.167 | 189.2, 15.370 | 225.0, 15.194 |
| 3 | 82.3, 15.102 | 107.1, 15.180 | 148.5, 15.081 | 187.3, 15.517 | 230.4, 15.226 |
| 4 | 77.1, 15.131 | 111.9, 15.179 | 148.8, 15.119 | 181.7, 15.342 | 231.5, 15.220 |
| 5 | 78.8, 14.955 | 108.6, 15.243 | 156.7, 15.306 | 190.9, 15.378 | 229.6, 15.439 |
| 6 | 78.5, 14.818 | 106.9, 15.218 | 154.1, 15.270 | 190.0, 15.478 | 222.4, 15.559 |
| 7 | 77.7, 14.840 | 105.6, 15.111 | 150.8, 15.326 | 186.3, 15.337 | 221.9, 15.347 |
| 8 | 78.7, 14.771 | 107.7, 15.043 | 150.1, 15.179 | 182.3, 15.452 | 227.6, 15.644 |
| 9 | 78.8, 14.827 | 105.3, 14.972 | 149.6, 15.268 | 188.2, 15.258 | 229.0, 15.792 |
| 10 | 80.4, 14.882 | 109.2, 15.122 | 145.9, 15.299 | 193.8, 15.365 | 220.0, 15.630 |

Straight lines were put through the runs at 300, 425, 550 and 700 K. They take the two coldest runs, and further ones for as long as the framework stands, no element diffuses and the relaxed frame stays within 3 meV per atom of the coldest's (below). A line's slope is Σ (T − T̄) y / Σ (T − T̄)², where T is the temperature found and Σ (T − T̄)² = 90648 K². With y = ln V, the volume's expansion is 6.651/90648 = 73 ± 12 × 10⁻⁶/K. The same for a, b and c gives 14 ± 10, 17 ± 8 and 43 ± 6 × 10⁻⁶/K. With y the enthalpy in meV, the heat capacity is 24767/90648 = 0.2732 meV/K per atom, or 3.17 ± 0.04 k. The errors are from the blocks' errors, or from the points' scatter about the line where that is larger. These are means over that range with classical nuclei, and a classical harmonic crystal has exactly 3 k.

### Whether it survives

The last frame of each run was relaxed at 0 K, cell and all. A crystal that only vibrated returns to its starting energy, one that gathered defects ends above it, and an end below it is a lower structure or distortion that this box can hold. The framework counts as standing if the order's mean over the atoms is over 0.2 and some element's is over 0.3.

| T (K) | F order | Ti order | Co order | Sb order | Yb order | Au order | Mean order | Relaxed energy (meV/atom) | Relaxed V (Å³/atom) | Atoms off their sites |
| --- | --- | --- | --- | --- | --- | --- | --- | --- | --- | --- |
| 300 | 0.92 | 0.97 | 0.99 | 0.99 | 0.99 | 0.99 | 0.93 | 0.0 | 14.771 | 0 |
| 425 | 0.89 | 0.96 | 0.99 | 0.98 | 0.99 | 0.99 | 0.91 | 0.0 | 14.783 | 0 |
| 550 | 0.80 | 0.94 | 0.98 | 0.98 | 0.99 | 0.96 | 0.84 | 1.5 | 14.870 | 4 F, 1 Au |
| 700 | 0.73 | 0.90 | 0.97 | 0.95 | 0.98 | 0.95 | 0.77 | 0.6 | 14.831 | 0 |
| 825 | 0.69 | 0.90 | 0.97 | 0.91 | 0.98 | 0.91 | 0.74 | 5.2 | 14.960 | 21 F, 1 Ti, 2 Sb, 1 Au |

The framework stood for 50 ps at 300, 425, 550, 700 and 825 K. Relaxed at 0 K, the last frame from 300 and 425 K returned to the starting structure. That from 825 K ended 5.2 meV per atom above the starting structure, with 25 atoms more than 0.7 Å from any starting site of their element, and 550 and 700 K gave a higher state too. F changed place at 825 K without travelling far, whether by hops, by groups that turn or by a part that slid. Most Sb atoms were at some time over 1 Å from their first site at 700 and 825 K, though no D was resolved. Wide swings, groups that turn or tilt, and a few hops can each do that. Most Au atoms were at some time over 1 Å from their first site at 825 K, though no D was resolved. Wide swings, groups that turn or tilt, and a few hops can each do that.

### Thermal motion

The atoms' paths were followed over the last 40 ps of each run.

The mean squared displacement of F, in Å²:

| Time (ps) | 300 K | 425 K | 550 K | 700 K | 825 K |
| --- | --- | --- | --- | --- | --- |
| 0.05 | 0.053 | 0.075 | 0.100 | 0.126 | 0.147 |
| 0.10 | 0.103 | 0.147 | 0.198 | 0.251 | 0.294 |
| 0.15 | 0.134 | 0.194 | 0.264 | 0.339 | 0.398 |
| 0.25 | 0.160 | 0.235 | 0.327 | 0.431 | 0.514 |
| 0.45 | 0.164 | 0.239 | 0.346 | 0.486 | 0.587 |
| 0.75 | 0.160 | 0.216 | 0.327 | 0.497 | 0.607 |
| 1.35 | 0.191 | 0.232 | 0.350 | 0.539 | 0.665 |
| 2.30 | 0.143 | 0.213 | 0.335 | 0.513 | 0.666 |
| 4.00 | 0.183 | 0.221 | 0.353 | 0.526 | 0.694 |
| 6.00 | 0.154 | 0.224 | 0.343 | 0.527 | 0.690 |
| 8.00 | 0.148 | 0.227 | 0.355 | 0.530 | 0.705 |
| 10.00 | 0.182 | 0.225 | 0.368 | 0.525 | 0.717 |
| 12.00 | 0.172 | 0.225 | 0.360 | 0.552 | 0.792 |
| 14.00 | 0.151 | 0.226 | 0.353 | 0.558 | 0.783 |
| 16.00 | 0.157 | 0.214 | 0.353 | 0.502 | 0.802 |

The mean squared displacement of Ti, in Å²:

| Time (ps) | 300 K | 425 K | 550 K | 700 K | 825 K |
| --- | --- | --- | --- | --- | --- |
| 0.05 | 0.017 | 0.024 | 0.033 | 0.042 | 0.049 |
| 0.10 | 0.032 | 0.046 | 0.063 | 0.081 | 0.096 |
| 0.15 | 0.047 | 0.068 | 0.093 | 0.120 | 0.142 |
| 0.25 | 0.064 | 0.091 | 0.127 | 0.166 | 0.197 |
| 0.45 | 0.075 | 0.099 | 0.142 | 0.190 | 0.228 |
| 0.75 | 0.084 | 0.092 | 0.137 | 0.197 | 0.231 |
| 1.35 | 0.106 | 0.099 | 0.147 | 0.221 | 0.250 |
| 2.30 | 0.061 | 0.079 | 0.128 | 0.183 | 0.222 |
| 4.00 | 0.097 | 0.087 | 0.142 | 0.197 | 0.231 |
| 6.00 | 0.072 | 0.084 | 0.138 | 0.188 | 0.235 |
| 8.00 | 0.067 | 0.082 | 0.141 | 0.194 | 0.237 |
| 10.00 | 0.098 | 0.087 | 0.146 | 0.187 | 0.246 |
| 12.00 | 0.092 | 0.092 | 0.141 | 0.190 | 0.257 |
| 14.00 | 0.068 | 0.085 | 0.130 | 0.212 | 0.238 |
| 16.00 | 0.078 | 0.087 | 0.125 | 0.177 | 0.285 |

The mean squared displacement of Co, in Å²:

| Time (ps) | 300 K | 425 K | 550 K | 700 K | 825 K |
| --- | --- | --- | --- | --- | --- |
| 0.05 | 0.022 | 0.031 | 0.042 | 0.054 | 0.065 |
| 0.10 | 0.041 | 0.059 | 0.083 | 0.110 | 0.138 |
| 0.15 | 0.045 | 0.065 | 0.094 | 0.129 | 0.168 |
| 0.25 | 0.059 | 0.082 | 0.118 | 0.157 | 0.198 |
| 0.45 | 0.063 | 0.080 | 0.116 | 0.160 | 0.206 |
| 0.75 | 0.076 | 0.080 | 0.119 | 0.181 | 0.213 |
| 1.35 | 0.094 | 0.082 | 0.129 | 0.192 | 0.224 |
| 2.30 | 0.057 | 0.072 | 0.115 | 0.162 | 0.208 |
| 4.00 | 0.086 | 0.074 | 0.126 | 0.179 | 0.229 |
| 6.00 | 0.067 | 0.075 | 0.120 | 0.164 | 0.213 |
| 8.00 | 0.062 | 0.071 | 0.133 | 0.184 | 0.203 |
| 10.00 | 0.092 | 0.077 | 0.123 | 0.174 | 0.225 |
| 12.00 | 0.078 | 0.084 | 0.136 | 0.186 | 0.234 |
| 14.00 | 0.065 | 0.070 | 0.130 | 0.179 | 0.220 |
| 16.00 | 0.069 | 0.085 | 0.134 | 0.155 | 0.218 |

The mean squared displacement of Sb, in Å²:

| Time (ps) | 300 K | 425 K | 550 K | 700 K | 825 K |
| --- | --- | --- | --- | --- | --- |
| 0.05 | 0.010 | 0.015 | 0.019 | 0.025 | 0.030 |
| 0.10 | 0.028 | 0.041 | 0.053 | 0.069 | 0.084 |
| 0.15 | 0.050 | 0.073 | 0.097 | 0.126 | 0.156 |
| 0.25 | 0.086 | 0.131 | 0.178 | 0.243 | 0.306 |
| 0.45 | 0.100 | 0.159 | 0.234 | 0.375 | 0.486 |
| 0.75 | 0.083 | 0.120 | 0.205 | 0.399 | 0.545 |
| 1.35 | 0.115 | 0.144 | 0.239 | 0.444 | 0.625 |
| 2.30 | 0.080 | 0.139 | 0.239 | 0.461 | 0.675 |
| 4.00 | 0.100 | 0.128 | 0.244 | 0.461 | 0.706 |
| 6.00 | 0.088 | 0.133 | 0.239 | 0.509 | 0.639 |
| 8.00 | 0.072 | 0.140 | 0.235 | 0.468 | 0.682 |
| 10.00 | 0.108 | 0.142 | 0.245 | 0.433 | 0.671 |
| 12.00 | 0.089 | 0.140 | 0.238 | 0.521 | 0.856 |
| 14.00 | 0.076 | 0.140 | 0.266 | 0.499 | 0.933 |
| 16.00 | 0.076 | 0.129 | 0.271 | 0.431 | 0.850 |

The mean squared displacement of Yb, in Å²:

| Time (ps) | 300 K | 425 K | 550 K | 700 K | 825 K |
| --- | --- | --- | --- | --- | --- |
| 0.05 | 0.009 | 0.013 | 0.018 | 0.022 | 0.027 |
| 0.10 | 0.026 | 0.037 | 0.052 | 0.063 | 0.075 |
| 0.15 | 0.038 | 0.056 | 0.078 | 0.095 | 0.115 |
| 0.25 | 0.055 | 0.078 | 0.108 | 0.132 | 0.162 |
| 0.45 | 0.076 | 0.097 | 0.131 | 0.167 | 0.196 |
| 0.75 | 0.094 | 0.099 | 0.135 | 0.184 | 0.209 |
| 1.35 | 0.115 | 0.098 | 0.136 | 0.217 | 0.229 |
| 2.30 | 0.054 | 0.070 | 0.111 | 0.159 | 0.189 |
| 4.00 | 0.103 | 0.083 | 0.120 | 0.173 | 0.190 |
| 6.00 | 0.078 | 0.085 | 0.127 | 0.152 | 0.193 |
| 8.00 | 0.061 | 0.080 | 0.116 | 0.185 | 0.208 |
| 10.00 | 0.100 | 0.082 | 0.120 | 0.145 | 0.231 |
| 12.00 | 0.118 | 0.079 | 0.109 | 0.149 | 0.205 |
| 14.00 | 0.060 | 0.086 | 0.124 | 0.194 | 0.193 |
| 16.00 | 0.089 | 0.087 | 0.106 | 0.148 | 0.222 |

The mean squared displacement of Au, in Å²:

| Time (ps) | 300 K | 425 K | 550 K | 700 K | 825 K |
| --- | --- | --- | --- | --- | --- |
| 0.05 | 0.009 | 0.012 | 0.017 | 0.021 | 0.026 |
| 0.10 | 0.027 | 0.039 | 0.056 | 0.070 | 0.084 |
| 0.15 | 0.048 | 0.069 | 0.102 | 0.128 | 0.156 |
| 0.25 | 0.080 | 0.113 | 0.185 | 0.234 | 0.290 |
| 0.45 | 0.092 | 0.118 | 0.259 | 0.338 | 0.438 |
| 0.75 | 0.086 | 0.104 | 0.284 | 0.375 | 0.516 |
| 1.35 | 0.113 | 0.115 | 0.303 | 0.396 | 0.595 |
| 2.30 | 0.070 | 0.098 | 0.285 | 0.369 | 0.607 |
| 4.00 | 0.105 | 0.095 | 0.324 | 0.382 | 0.633 |
| 6.00 | 0.078 | 0.098 | 0.320 | 0.395 | 0.703 |
| 8.00 | 0.073 | 0.096 | 0.345 | 0.408 | 0.769 |
| 10.00 | 0.106 | 0.107 | 0.374 | 0.455 | 0.873 |
| 12.00 | 0.101 | 0.121 | 0.396 | 0.372 | 0.960 |
| 14.00 | 0.074 | 0.096 | 0.385 | 0.458 | 1.095 |
| 16.00 | 0.103 | 0.110 | 0.441 | 0.445 | 0.893 |

U is the variance of an atom's position along one direction, for the atoms that kept to one site, with their mean position over each picosecond within 1 Å of it, and B = 8π²U is the thermal factor that diffraction would measure. Their errors are from the scatter among copies of one site, and from how far the run was off its temperature, and are doubled, since the copies don't move independently. The counts and the furthest move compare an atom's mean position in the last picosecond with that in the first, so they leave out vibration and fast turning. D is a sixth of the slope of the mean squared displacement, between a tenth and four tenths of the run. It is resolved if it's over three times its error, from resampling the atoms, and ten atoms went beyond 2 Å, or if it's over twice its error and five went beyond 6 Å. The element then diffuses if two went beyond 6 Å, and otherwise D is an upper limit. Short of that, it changes place if any atom went beyond 2 Å, and strays if over a quarter of its atoms didn't keep to one site. Otherwise it vibrates, off its site if half its atoms ended over 0.5 Å from any.

| T (K) | Element | Atoms | Kept one site | Median from a site (Å) | U (Å²) | B (Å²) | Over 2 Å | Over 6 Å | Furthest (Å) | D (cm²/s) | Verdict |
| --- | --- | --- | --- | --- | --- | --- | --- | --- | --- | --- | --- |
| 300 | F | 216 | 216 | 0.09 | 0.0271 ± 0.0006 | 2.14 ± 0.05 | 0 | 0 | 0.2 | not resolved | vibrates |
| 300 | Ti | 36 | 36 | 0.08 | 0.0133 ± 0.0003 | 1.05 ± 0.02 | 0 | 0 | 0.1 | not resolved | vibrates |
| 300 | Co | 6 | 6 | 0.08 | 0.0119 ± 0.0004 | 0.94 ± 0.03 | 0 | 0 | 0.1 | not resolved | vibrates |
| 300 | Sb | 6 | 6 | 0.07 | 0.0149 ± 0.0005 | 1.17 ± 0.04 | 0 | 0 | 0.1 | not resolved | vibrates |
| 300 | Yb | 6 | 6 | 0.08 | 0.0136 ± 0.0005 | 1.07 ± 0.04 | 0 | 0 | 0.1 | not resolved | vibrates |
| 300 | Au | 6 | 6 | 0.07 | 0.0145 ± 0.0008 | 1.14 ± 0.06 | 0 | 0 | 0.1 | not resolved | vibrates |
| 425 | F | 216 | 207 | 0.15 | 0.0353 ± 0.0020 | 2.79 ± 0.16 | 0 | 0 | 0.3 | not resolved | vibrates |
| 425 | Ti | 36 | 36 | 0.12 | 0.0148 ± 0.0009 | 1.17 ± 0.07 | 0 | 0 | 0.3 | not resolved | vibrates |
| 425 | Co | 6 | 6 | 0.10 | 0.0129 ± 0.0007 | 1.02 ± 0.06 | 0 | 0 | 0.1 | not resolved | vibrates |
| 425 | Sb | 6 | 5 | 0.13 | 0.0205 ± 0.0028 | 1.62 ± 0.22 | 0 | 0 | 0.1 | not resolved | vibrates |
| 425 | Yb | 6 | 6 | 0.13 | 0.0144 ± 0.0014 | 1.13 ± 0.11 | 0 | 0 | 0.2 | not resolved | vibrates |
| 425 | Au | 6 | 6 | 0.15 | 0.0174 ± 0.0020 | 1.38 ± 0.16 | 0 | 0 | 0.3 | not resolved | vibrates |
| 550 | F | 216 | 200 | 0.17 | 0.0513 ± 0.0026 | 4.05 ± 0.21 | 0 | 0 | 0.5 | not resolved | vibrates |
| 550 | Ti | 36 | 36 | 0.14 | 0.0225 ± 0.0014 | 1.78 ± 0.11 | 0 | 0 | 0.2 | not resolved | vibrates |
| 550 | Co | 6 | 6 | 0.13 | 0.0202 ± 0.0015 | 1.60 ± 0.12 | 0 | 0 | 0.1 | not resolved | vibrates |
| 550 | Sb | 6 | 4 | 0.15 | 0.0364 ± 0.0102 | 2.88 ± 0.80 | 0 | 0 | 0.3 | not resolved | strays |
| 550 | Yb | 6 | 6 | 0.12 | 0.0205 ± 0.0018 | 1.62 ± 0.14 | 0 | 0 | 0.1 | not resolved | vibrates |
| 550 | Au | 6 | 5 | 0.10 | 0.0315 ± 0.0053 | 2.49 ± 0.41 | 0 | 0 | 0.7 | not resolved | vibrates |
| 700 | F | 216 | 186 | 0.25 | 0.0693 ± 0.0009 | 5.47 ± 0.07 | 1 | 0 | 2.2 | not resolved | changes place |
| 700 | Ti | 36 | 36 | 0.16 | 0.0329 ± 0.0011 | 2.59 ± 0.09 | 0 | 0 | 0.3 | not resolved | vibrates |
| 700 | Co | 6 | 6 | 0.21 | 0.0296 ± 0.0009 | 2.34 ± 0.07 | 0 | 0 | 0.2 | not resolved | vibrates |
| 700 | Sb | 6 | 1 | 0.22 | none | none | 0 | 0 | 0.9 | not resolved | strays |
| 700 | Yb | 6 | 6 | 0.17 | 0.0295 ± 0.0016 | 2.33 ± 0.13 | 0 | 0 | 0.2 | not resolved | vibrates |
| 700 | Au | 6 | 5 | 0.15 | 0.0477 ± 0.0131 | 3.77 ± 1.03 | 0 | 0 | 1.1 | not resolved | vibrates |
| 825 | F | 216 | 170 | 0.28 | 0.0826 ± 0.0027 | 6.52 ± 0.22 | 11 | 0 | 3.5 | at most 1.77e-7 ± 3.65e-8 | changes place |
| 825 | Ti | 36 | 35 | 0.16 | 0.0402 ± 0.0022 | 3.17 ± 0.17 | 0 | 0 | 1.8 | not resolved | vibrates |
| 825 | Co | 6 | 6 | 0.15 | 0.0369 ± 0.0019 | 2.91 ± 0.15 | 0 | 0 | 0.3 | not resolved | vibrates |
| 825 | Sb | 6 | 0 | 0.56 | none | none | 0 | 0 | 1.8 | not resolved | strays |
| 825 | Yb | 6 | 6 | 0.12 | 0.0345 ± 0.0036 | 2.73 ± 0.29 | 0 | 0 | 0.2 | not resolved | vibrates |
| 825 | Au | 6 | 2 | 0.11 | none | none | 1 | 0 | 2.2 | not resolved | changes place |

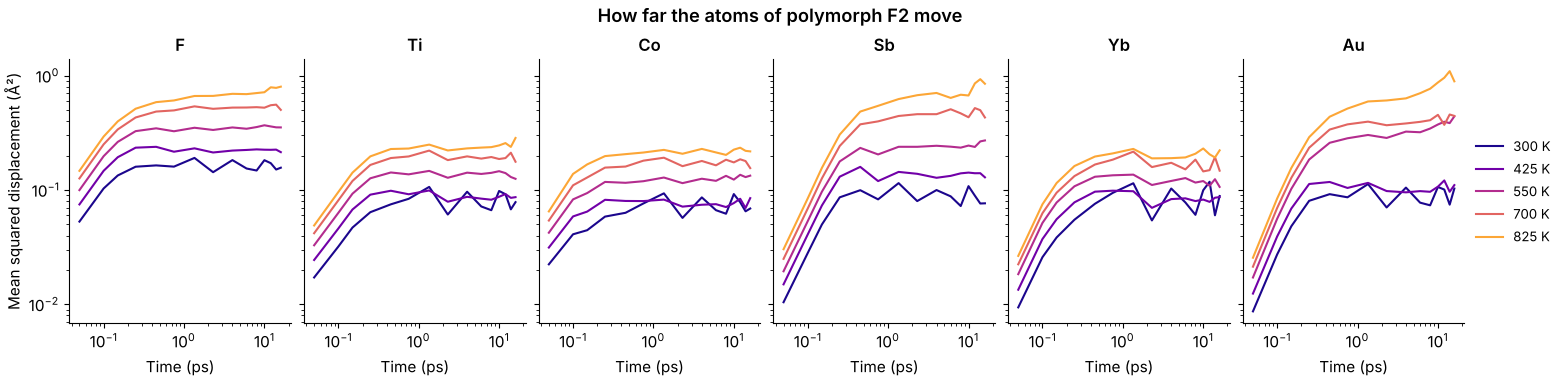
Each element's mean squared displacement against time in polymorph F2, with no defects put in. A level line is bounded motion, such as vibration or a group's turning, and one that keeps rising is hopping, diffusion or the sliding of layers or chains.

### Radial distributions

g(r) is the density of one element's atoms at a distance r from another's, over their mean density. It was gathered in the mean cell in steps of 0.05 Å, and is printed in steps of 0.1 Å from the first that isn't empty.

At 300 K:

| r (Å) | F–F | F–Ti | F–Co | F–Sb | F–Yb | F–Au | Ti–Ti | Ti–Co | Ti–Sb | Ti–Yb | Ti–Au | Co–Co | Co–Sb | Co–Yb | Co–Au | Sb–Sb | Sb–Yb | Sb–Au | Yb–Yb | Yb–Au | Au–Au |
| --- | --- | --- | --- | --- | --- | --- | --- | --- | --- | --- | --- | --- | --- | --- | --- | --- | --- | --- | --- | --- | --- |
| 1.65 | 0 | 0.84 | 0 | 0 | 0 | 0 | 0 | 0 | 0 | 0 | 0 | 0 | 0 | 0 | 0 | 0 | 0 | 0 | 0 | 0 | 0 |
| 1.75 | 0 | 6.73 | 0 | 0.79 | 0 | 0 | 0 | 0 | 0 | 0 | 0 | 0 | 0 | 0 | 0 | 0 | 0 | 0 | 0 | 0 | 0 |
| 1.85 | 0 | 8.55 | 0.48 | 15.96 | 0 | 0.01 | 0 | 0 | 0 | 0 | 0 | 0 | 0 | 0 | 0 | 0 | 0 | 0 | 0 | 0 | 0 |
| 1.95 | 0 | 6.62 | 7.10 | 7.01 | 0 | 0.62 | 0 | 0 | 0 | 0 | 0 | 0 | 0 | 0 | 0 | 0 | 0 | 0 | 0 | 0 | 0 |
| 2.05 | 0 | 2.64 | 10.66 | 1.69 | 1.73 | 5.76 | 0 | 0 | 0 | 0 | 0 | 0 | 0 | 0 | 0 | 0 | 0 | 0 | 0 | 0 | 0 |
| 2.15 | 0 | 0.50 | 3.40 | 0.06 | 9.12 | 5.45 | 0 | 0 | 0 | 0 | 0 | 0 | 0 | 0 | 0 | 0 | 0 | 0 | 0 | 0 | 0 |
| 2.25 | 0.01 | 0.07 | 0.32 | 0 | 8.01 | 1.38 | 0 | 0 | 0 | 0 | 0 | 0 | 0 | 0 | 0 | 0 | 0 | 0 | 0 | 0 | 0 |
| 2.35 | 0.15 | 0.01 | 0.05 | 0 | 2.56 | 0.41 | 0 | 0 | 0 | 0 | 0 | 0 | 0 | 0 | 0 | 0 | 0 | 0 | 0 | 0 | 0 |
| 2.45 | 1.05 | 0 | 0 | 0 | 0.32 | 0.43 | 0 | 0 | 0 | 0 | 0 | 0 | 0 | 0 | 0 | 0 | 0 | 0 | 0 | 0 | 0 |
| 2.55 | 3.01 | 0 | 0 | 0 | 0.13 | 0.94 | 0 | 0 | 0 | 0 | 0 | 0 | 0 | 0 | 0 | 0 | 0 | 0 | 0 | 0 | 0 |
| 2.65 | 4.00 | 0 | 0 | 0 | 0.27 | 1.09 | 0 | 0 | 0 | 0 | 0 | 0 | 0 | 0 | 0 | 0 | 0 | 0 | 0 | 0 | 0 |
| 2.75 | 3.28 | 0 | 0 | 0 | 0.22 | 0.88 | 0 | 0 | 0 | 0 | 0 | 0 | 0 | 0 | 0 | 0 | 0 | 0 | 0 | 0 | 0 |
| 2.85 | 2.01 | 0 | 0 | 0 | 0.34 | 0.45 | 0 | 0 | 0 | 0 | 0 | 0 | 0 | 0 | 0 | 0 | 0 | 0 | 0 | 0 | 0 |
| 2.95 | 1.26 | 0 | 0 | 0 | 0.31 | 0.22 | 0 | 0 | 0 | 0 | 0 | 0 | 0 | 0 | 0 | 0 | 0 | 0 | 0 | 0 | 0 |
| 3.05 | 0.83 | 0 | 0 | 0.01 | 0.21 | 0.07 | 0 | 0 | 0 | 0 | 0 | 0 | 0 | 0 | 0 | 0 | 0 | 0 | 0 | 0 | 0 |
| 3.15 | 0.63 | 0.01 | 0 | 0.10 | 0.15 | 0.02 | 0 | 0 | 0 | 0 | 0 | 0 | 0 | 0 | 0 | 0 | 0 | 0 | 0 | 0 | 0 |
| 3.25 | 0.53 | 0.05 | 0 | 0.24 | 0.10 | 0.05 | 0 | 0 | 0 | 0 | 0 | 0 | 0 | 0 | 0 | 0 | 0 | 0 | 0 | 0 | 0 |
| 3.35 | 0.49 | 0.17 | 0.03 | 0.43 | 0.06 | 0.06 | 0 | 0 | 0 | 0 | 0 | 0 | 0 | 0 | 0 | 0 | 0 | 0 | 0 | 0 | 0 |
| 3.45 | 0.52 | 0.42 | 0.14 | 0.72 | 0.07 | 0.10 | 0.02 | 0 | 0 | 0 | 0 | 0 | 0 | 0 | 0 | 0 | 0 | 0 | 0 | 0 | 0 |
| 3.55 | 0.58 | 0.75 | 0.26 | 1.07 | 0.11 | 0.38 | 0.47 | 0.50 | 0.05 | 0 | 0 | 0 | 0 | 0 | 0 | 0 | 0 | 0 | 0 | 0 | 0 |
| 3.65 | 0.81 | 1.02 | 0.44 | 1.53 | 0.32 | 0.65 | 2.58 | 4.33 | 0.88 | 0 | 0.45 | 0 | 0 | 0 | 0 | 0 | 0 | 0 | 0 | 0 | 0 |
| 3.75 | 0.96 | 1.15 | 0.77 | 1.54 | 0.54 | 0.94 | 3.63 | 14.43 | 4.93 | 0.04 | 3.13 | 0 | 0 | 0 | 0 | 0 | 0 | 0 | 0 | 0 | 0 |
| 3.85 | 0.82 | 1.18 | 0.96 | 1.63 | 0.93 | 1.47 | 1.73 | 14.38 | 5.05 | 1.63 | 10.03 | 0 | 0 | 0 | 0 | 0 | 0 | 0 | 0 | 0 | 0 |
| 3.95 | 0.73 | 1.23 | 1.49 | 1.22 | 1.30 | 1.82 | 0.25 | 3.80 | 1.50 | 12.96 | 8.83 | 0 | 0 | 0 | 0 | 0 | 0 | 0 | 0 | 0 | 0 |
| 4.05 | 0.78 | 1.31 | 2.01 | 0.88 | 1.88 | 1.60 | 0.02 | 0.41 | 0.11 | 18.08 | 3.15 | 0 | 0 | 0 | 0 | 0 | 0.11 | 0 | 0 | 0 | 0 |
| 4.15 | 0.84 | 1.40 | 2.62 | 0.87 | 2.27 | 1.37 | 0.01 | 0.04 | 0.04 | 6.12 | 3.03 | 0 | 0 | 0 | 0 | 0 | 0.84 | 0 | 0 | 0 | 0 |
| 4.25 | 0.89 | 1.51 | 2.68 | 1.17 | 2.03 | 1.28 | 0 | 0 | 0.02 | 0.42 | 3.11 | 0 | 0 | 0 | 0 | 0 | 2.21 | 0 | 0 | 0 | 0 |
| 4.35 | 0.92 | 1.66 | 2.53 | 1.46 | 1.95 | 1.24 | 0 | 0 | 0.24 | 0.03 | 1.68 | 0 | 0 | 0 | 0 | 0 | 4.81 | 0 | 0 | 0 | 0 |
| 4.45 | 0.92 | 1.72 | 2.24 | 1.73 | 1.83 | 1.76 | 0 | 0 | 0.94 | 0.02 | 0.63 | 0 | 0 | 0 | 0 | 0 | 5.81 | 0 | 0 | 0 | 0 |
| 4.55 | 0.95 | 1.66 | 1.91 | 1.67 | 2.02 | 2.12 | 0 | 0 | 2.37 | 0 | 0.15 | 0 | 0 | 0 | 0 | 0 | 5.79 | 0 | 0 | 0 | 0 |
| 4.65 | 0.97 | 1.37 | 1.36 | 1.34 | 2.20 | 1.69 | 0.05 | 0 | 2.33 | 0 | 0.08 | 0 | 0 | 0 | 0 | 0 | 2.70 | 0 | 0 | 0 | 0 |
| 4.75 | 0.99 | 1.10 | 0.80 | 0.90 | 2.12 | 1.12 | 0.07 | 0 | 1.82 | 0 | 0.09 | 0 | 0.24 | 0 | 0 | 0 | 2.82 | 0 | 0 | 0 | 0 |
| 4.85 | 1.05 | 0.87 | 0.35 | 0.66 | 1.67 | 0.71 | 0.31 | 0 | 0.71 | 0.03 | 0.23 | 0 | 0.70 | 0 | 0 | 0 | 1.00 | 0 | 0 | 0 | 0 |
| 4.95 | 1.12 | 0.69 | 0.25 | 0.61 | 1.11 | 0.45 | 0.76 | 0 | 0.37 | 0.06 | 0.57 | 0 | 3.93 | 0 | 0.45 | 0 | 0.52 | 0 | 0 | 0 | 0 |
| 5.05 | 1.20 | 0.62 | 0.31 | 0.75 | 0.64 | 0.55 | 1.24 | 0 | 0.72 | 0.39 | 1.05 | 0.14 | 6.71 | 0.07 | 0.92 | 0.28 | 0.21 | 0 | 0 | 0 | 0 |
| 5.15 | 1.29 | 0.60 | 0.39 | 0.86 | 0.34 | 0.51 | 1.84 | 0.02 | 0.98 | 0.71 | 0.81 | 1.23 | 6.80 | 0.95 | 2.20 | 2.19 | 0 | 0 | 0.27 | 0 | 0.95 |
| 5.25 | 1.30 | 0.64 | 0.45 | 0.82 | 0.24 | 0.61 | 2.65 | 0.03 | 1.02 | 0.90 | 0.51 | 5.00 | 2.05 | 3.95 | 3.17 | 5.66 | 0 | 0 | 3.94 | 0 | 4.62 |
| 5.35 | 1.31 | 0.78 | 0.57 | 0.72 | 0.17 | 0.65 | 3.31 | 0.17 | 1.40 | 0.88 | 0.20 | 13.85 | 0.64 | 7.13 | 4.20 | 11.30 | 0 | 0 | 15.76 | 0 | 13.47 |
| 5.45 | 1.19 | 0.96 | 0.66 | 0.84 | 0.28 | 0.80 | 3.03 | 0.43 | 1.79 | 0.31 | 0.06 | 11.42 | 0.06 | 5.09 | 3.62 | 11.28 | 0 | 0 | 12.66 | 0.06 | 13.03 |
| 5.55 | 1.03 | 1.13 | 1.03 | 0.99 | 0.58 | 0.97 | 2.22 | 0.67 | 1.99 | 0.13 | 0 | 4.87 | 0 | 1.43 | 2.83 | 5.11 | 0 | 0 | 4.63 | 1.00 | 4.38 |
| 5.65 | 0.91 | 1.07 | 1.42 | 0.99 | 0.99 | 1.32 | 1.45 | 0.88 | 1.91 | 0.31 | 0 | 0.80 | 0 | 0.34 | 2.00 | 1.49 | 0 | 0.11 | 0.23 | 3.71 | 1.03 |

At 425 K:

| r (Å) | F–F | F–Ti | F–Co | F–Sb | F–Yb | F–Au | Ti–Ti | Ti–Co | Ti–Sb | Ti–Yb | Ti–Au | Co–Co | Co–Sb | Co–Yb | Co–Au | Sb–Sb | Sb–Yb | Sb–Au | Yb–Yb | Yb–Au | Au–Au |
| --- | --- | --- | --- | --- | --- | --- | --- | --- | --- | --- | --- | --- | --- | --- | --- | --- | --- | --- | --- | --- | --- |
| 1.65 | 0 | 1.14 | 0 | 0 | 0 | 0 | 0 | 0 | 0 | 0 | 0 | 0 | 0 | 0 | 0 | 0 | 0 | 0 | 0 | 0 | 0 |
| 1.75 | 0 | 6.49 | 0.02 | 0.75 | 0 | 0 | 0 | 0 | 0 | 0 | 0 | 0 | 0 | 0 | 0 | 0 | 0 | 0 | 0 | 0 | 0 |
| 1.85 | 0 | 8.31 | 0.88 | 15.98 | 0 | 0 | 0 | 0 | 0 | 0 | 0 | 0 | 0 | 0 | 0 | 0 | 0 | 0 | 0 | 0 | 0 |
| 1.95 | 0 | 6.64 | 7.52 | 6.95 | 0.05 | 0.78 | 0 | 0 | 0 | 0 | 0 | 0 | 0 | 0 | 0 | 0 | 0 | 0 | 0 | 0 | 0 |
| 2.05 | 0 | 2.76 | 9.06 | 2.03 | 2.10 | 5.00 | 0 | 0 | 0 | 0 | 0 | 0 | 0 | 0 | 0 | 0 | 0 | 0 | 0 | 0 | 0 |
| 2.15 | 0 | 0.73 | 3.80 | 0.12 | 7.98 | 5.19 | 0 | 0 | 0 | 0 | 0 | 0 | 0 | 0 | 0 | 0 | 0 | 0 | 0 | 0 | 0 |
| 2.25 | 0.03 | 0.13 | 0.83 | 0 | 7.90 | 2.07 | 0 | 0 | 0 | 0 | 0 | 0 | 0 | 0 | 0 | 0 | 0 | 0 | 0 | 0 | 0 |
| 2.35 | 0.30 | 0.03 | 0.13 | 0 | 3.03 | 0.62 | 0 | 0 | 0 | 0 | 0 | 0 | 0 | 0 | 0 | 0 | 0 | 0 | 0 | 0 | 0 |
| 2.45 | 1.32 | 0 | 0.03 | 0 | 0.83 | 0.67 | 0 | 0 | 0 | 0 | 0 | 0 | 0 | 0 | 0 | 0 | 0 | 0 | 0 | 0 | 0 |
| 2.55 | 2.89 | 0 | 0 | 0 | 0.25 | 0.93 | 0 | 0 | 0 | 0 | 0 | 0 | 0 | 0 | 0 | 0 | 0 | 0 | 0 | 0 | 0 |
| 2.65 | 3.66 | 0 | 0 | 0 | 0.18 | 0.97 | 0 | 0 | 0 | 0 | 0 | 0 | 0 | 0 | 0 | 0 | 0 | 0 | 0 | 0 | 0 |
| 2.75 | 3.10 | 0 | 0 | 0 | 0.18 | 0.85 | 0 | 0 | 0 | 0 | 0 | 0 | 0 | 0 | 0 | 0 | 0 | 0 | 0 | 0 | 0 |
| 2.85 | 2.02 | 0 | 0 | 0 | 0.28 | 0.42 | 0 | 0 | 0 | 0 | 0 | 0 | 0 | 0 | 0 | 0 | 0 | 0 | 0 | 0 | 0 |
| 2.95 | 1.29 | 0 | 0 | 0.01 | 0.24 | 0.24 | 0 | 0 | 0 | 0 | 0 | 0 | 0 | 0 | 0 | 0 | 0 | 0 | 0 | 0 | 0 |
| 3.05 | 0.91 | 0.01 | 0 | 0.03 | 0.15 | 0.12 | 0 | 0 | 0 | 0 | 0 | 0 | 0 | 0 | 0 | 0 | 0 | 0 | 0 | 0 | 0 |
| 3.15 | 0.68 | 0.03 | 0.02 | 0.11 | 0.13 | 0.06 | 0 | 0 | 0 | 0 | 0 | 0 | 0 | 0 | 0 | 0 | 0 | 0 | 0 | 0 | 0 |
| 3.25 | 0.56 | 0.09 | 0.04 | 0.21 | 0.14 | 0.02 | 0 | 0 | 0 | 0 | 0 | 0 | 0 | 0 | 0 | 0 | 0 | 0 | 0 | 0 | 0 |
| 3.35 | 0.53 | 0.22 | 0.08 | 0.40 | 0.07 | 0.07 | 0 | 0 | 0 | 0 | 0 | 0 | 0 | 0 | 0 | 0 | 0 | 0 | 0 | 0 | 0 |
| 3.45 | 0.54 | 0.42 | 0.13 | 0.69 | 0.13 | 0.14 | 0.05 | 0.03 | 0 | 0 | 0 | 0 | 0 | 0 | 0 | 0 | 0 | 0 | 0 | 0 | 0 |
| 3.55 | 0.59 | 0.70 | 0.29 | 1.02 | 0.15 | 0.32 | 0.79 | 1.09 | 0.12 | 0 | 0.02 | 0 | 0 | 0 | 0 | 0 | 0 | 0 | 0 | 0 | 0 |
| 3.65 | 0.82 | 0.92 | 0.53 | 1.28 | 0.32 | 0.66 | 2.27 | 5.35 | 1.08 | 0.02 | 0.67 | 0 | 0 | 0 | 0 | 0 | 0 | 0 | 0 | 0 | 0 |
| 3.75 | 0.97 | 1.15 | 0.77 | 1.54 | 0.56 | 0.81 | 3.24 | 13.04 | 4.02 | 0.11 | 2.96 | 0 | 0 | 0 | 0 | 0 | 0 | 0 | 0 | 0 | 0 |
| 3.85 | 0.83 | 1.13 | 0.98 | 1.45 | 0.76 | 1.23 | 1.90 | 13.10 | 4.39 | 2.31 | 7.65 | 0 | 0 | 0 | 0 | 0 | 0 | 0 | 0 | 0 | 0 |
| 3.95 | 0.73 | 1.20 | 1.50 | 1.25 | 1.25 | 1.38 | 0.51 | 4.76 | 2.49 | 10.29 | 9.01 | 0 | 0 | 0 | 0 | 0 | 0 | 0 | 0 | 0 | 0 |
| 4.05 | 0.75 | 1.29 | 1.84 | 1.07 | 1.62 | 1.48 | 0.03 | 0.89 | 0.42 | 16.65 | 5.48 | 0 | 0 | 0 | 0 | 0 | 0.79 | 0 | 0 | 0 | 0 |
| 4.15 | 0.78 | 1.39 | 2.39 | 0.96 | 2.05 | 1.54 | 0 | 0.16 | 0.09 | 8.55 | 2.81 | 0 | 0 | 0 | 0 | 0 | 1.61 | 0 | 0 | 0 | 0 |
| 4.25 | 0.85 | 1.57 | 2.61 | 1.13 | 2.14 | 1.55 | 0 | 0.02 | 0.14 | 1.49 | 2.73 | 0 | 0 | 0 | 0 | 0 | 2.96 | 0 | 0 | 0 | 0 |
| 4.35 | 0.90 | 1.69 | 2.46 | 1.48 | 2.27 | 1.59 | 0 | 0 | 0.28 | 0.11 | 1.73 | 0 | 0 | 0 | 0 | 0 | 3.22 | 0 | 0 | 0 | 0 |
| 4.45 | 0.94 | 1.69 | 2.44 | 1.58 | 2.25 | 1.87 | 0 | 0 | 0.88 | 0.02 | 0.90 | 0 | 0 | 0 | 0 | 0 | 4.30 | 0 | 0 | 0 | 0 |
| 4.55 | 0.98 | 1.57 | 1.85 | 1.61 | 2.18 | 1.84 | 0.02 | 0 | 1.73 | 0.02 | 0.43 | 0 | 0 | 0 | 0 | 0 | 3.65 | 0 | 0 | 0 | 0 |
| 4.65 | 0.98 | 1.38 | 1.38 | 1.30 | 2.12 | 1.62 | 0.07 | 0 | 1.98 | 0 | 0.14 | 0 | 0.17 | 0 | 0 | 0 | 4.52 | 0 | 0 | 0 | 0 |
| 4.75 | 1.02 | 1.10 | 0.85 | 0.92 | 1.91 | 1.22 | 0.19 | 0 | 1.77 | 0.01 | 0.08 | 0 | 0.16 | 0 | 0 | 0 | 2.29 | 0 | 0 | 0 | 0 |
| 4.85 | 1.09 | 0.87 | 0.48 | 0.77 | 1.52 | 0.83 | 0.39 | 0 | 1.15 | 0.04 | 0.23 | 0 | 1.41 | 0 | 0 | 0 | 1.72 | 0 | 0 | 0 | 0 |
| 4.95 | 1.14 | 0.70 | 0.32 | 0.72 | 1.15 | 0.62 | 0.76 | 0 | 0.67 | 0.16 | 0.45 | 0 | 3.23 | 0.15 | 0 | 0 | 0.83 | 0 | 0 | 0 | 0 |
| 5.05 | 1.19 | 0.65 | 0.29 | 0.82 | 0.67 | 0.61 | 1.24 | 0 | 0.60 | 0.41 | 0.64 | 0.14 | 5.29 | 0.14 | 0.29 | 0.29 | 0.22 | 0 | 0 | 0 | 0 |
| 5.15 | 1.25 | 0.60 | 0.33 | 0.82 | 0.44 | 0.55 | 1.64 | 0 | 0.75 | 0.68 | 0.85 | 0.97 | 5.08 | 1.25 | 0.21 | 2.08 | 0.56 | 0 | 0.41 | 0 | 1.53 |
| 5.25 | 1.24 | 0.67 | 0.42 | 0.71 | 0.28 | 0.50 | 2.49 | 0.03 | 0.88 | 0.86 | 0.58 | 4.28 | 3.55 | 3.62 | 1.27 | 4.68 | 0.07 | 0 | 3.33 | 0.07 | 5.48 |
| 5.35 | 1.24 | 0.78 | 0.48 | 0.71 | 0.23 | 0.61 | 2.63 | 0.12 | 1.37 | 0.62 | 0.34 | 9.42 | 2.01 | 6.58 | 2.77 | 7.62 | 0 | 0 | 10.18 | 0 | 7.87 |
| 5.45 | 1.17 | 0.96 | 0.71 | 0.76 | 0.30 | 0.61 | 2.84 | 0.46 | 1.66 | 0.31 | 0.23 | 11.83 | 0.31 | 5.42 | 4.22 | 10.59 | 0.06 | 0 | 13.33 | 0.31 | 9.33 |
| 5.55 | 1.06 | 1.06 | 1.07 | 0.94 | 0.47 | 0.83 | 2.50 | 0.68 | 2.19 | 0.33 | 0.06 | 7.09 | 0 | 1.74 | 3.90 | 6.49 | 0 | 0.06 | 7.70 | 1.20 | 8.54 |
| 5.65 | 0.98 | 1.08 | 1.37 | 1.03 | 0.87 | 1.13 | 1.87 | 0.87 | 1.87 | 0.36 | 0.01 | 3.25 | 0 | 0.23 | 3.82 | 3.60 | 0.06 | 0.29 | 2.09 | 2.77 | 4.18 |
| 5.75 | 0.91 | 1.10 | 1.35 | 0.92 | 1.20 | 1.35 | 1.65 | 1.08 | 1.41 | 0.57 | 0.07 | 0.45 | 0 | 0.11 | 3.80 | 1.91 | 0.06 | 0.50 | 0.45 | 3.97 | 0.56 |

At 550 K:

| r (Å) | F–F | F–Ti | F–Co | F–Sb | F–Yb | F–Au | Ti–Ti | Ti–Co | Ti–Sb | Ti–Yb | Ti–Au | Co–Co | Co–Sb | Co–Yb | Co–Au | Sb–Sb | Sb–Yb | Sb–Au | Yb–Yb | Yb–Au | Au–Au |
| --- | --- | --- | --- | --- | --- | --- | --- | --- | --- | --- | --- | --- | --- | --- | --- | --- | --- | --- | --- | --- | --- |
| 1.65 | 0 | 1.24 | 0 | 0 | 0 | 0 | 0 | 0 | 0 | 0 | 0 | 0 | 0 | 0 | 0 | 0 | 0 | 0 | 0 | 0 | 0 |
| 1.75 | 0 | 6.87 | 0 | 1.74 | 0 | 0 | 0 | 0 | 0 | 0 | 0 | 0 | 0 | 0 | 0 | 0 | 0 | 0 | 0 | 0 | 0 |
| 1.85 | 0 | 7.78 | 1.49 | 14.48 | 0 | 0.01 | 0 | 0 | 0 | 0 | 0 | 0 | 0 | 0 | 0 | 0 | 0 | 0 | 0 | 0 | 0 |
| 1.95 | 0 | 6.39 | 6.72 | 7.56 | 0.15 | 1.16 | 0 | 0 | 0 | 0 | 0 | 0 | 0 | 0 | 0 | 0 | 0 | 0 | 0 | 0 | 0 |
| 2.05 | 0 | 2.88 | 8.03 | 1.97 | 2.42 | 4.30 | 0 | 0 | 0 | 0 | 0 | 0 | 0 | 0 | 0 | 0 | 0 | 0 | 0 | 0 | 0 |
| 2.15 | 0 | 0.85 | 4.12 | 0.20 | 7.78 | 4.30 | 0 | 0 | 0 | 0 | 0 | 0 | 0 | 0 | 0 | 0 | 0 | 0 | 0 | 0 | 0 |
| 2.25 | 0.06 | 0.20 | 1.33 | 0 | 6.94 | 1.95 | 0 | 0 | 0 | 0 | 0 | 0 | 0 | 0 | 0 | 0 | 0 | 0 | 0 | 0 | 0 |
| 2.35 | 0.46 | 0.05 | 0.32 | 0.01 | 3.25 | 0.84 | 0 | 0 | 0 | 0 | 0 | 0 | 0 | 0 | 0 | 0 | 0 | 0 | 0 | 0 | 0 |
| 2.45 | 1.54 | 0.01 | 0.08 | 0 | 1.01 | 0.80 | 0 | 0 | 0 | 0 | 0 | 0 | 0 | 0 | 0 | 0 | 0 | 0 | 0 | 0 | 0 |
| 2.55 | 2.82 | 0.01 | 0.02 | 0 | 0.52 | 0.91 | 0 | 0 | 0 | 0 | 0 | 0 | 0 | 0 | 0 | 0 | 0 | 0 | 0 | 0 | 0 |
| 2.65 | 3.33 | 0 | 0.02 | 0 | 0.28 | 0.84 | 0 | 0 | 0 | 0 | 0 | 0 | 0 | 0 | 0 | 0 | 0 | 0 | 0 | 0 | 0 |
| 2.75 | 2.87 | 0.01 | 0.01 | 0 | 0.19 | 0.67 | 0 | 0 | 0 | 0 | 0 | 0 | 0 | 0 | 0 | 0 | 0 | 0 | 0 | 0 | 0 |
| 2.85 | 1.99 | 0 | 0 | 0.01 | 0.24 | 0.60 | 0 | 0 | 0 | 0 | 0 | 0 | 0 | 0 | 0 | 0 | 0 | 0 | 0 | 0 | 0 |
| 2.95 | 1.30 | 0 | 0 | 0.02 | 0.18 | 0.48 | 0 | 0 | 0 | 0 | 0 | 0 | 0 | 0 | 0 | 0 | 0 | 0 | 0 | 0 | 0 |
| 3.05 | 0.94 | 0.01 | 0 | 0.04 | 0.14 | 0.28 | 0 | 0 | 0 | 0 | 0 | 0 | 0 | 0 | 0 | 0 | 0 | 0 | 0 | 0 | 0 |
| 3.15 | 0.74 | 0.05 | 0.03 | 0.08 | 0.15 | 0.20 | 0 | 0 | 0 | 0 | 0 | 0 | 0 | 0 | 0 | 0 | 0 | 0 | 0 | 0 | 0 |
| 3.25 | 0.61 | 0.10 | 0.07 | 0.23 | 0.11 | 0.22 | 0 | 0 | 0 | 0.03 | 0.12 | 0 | 0 | 0 | 0 | 0 | 0 | 0 | 0 | 0 | 0 |
| 3.35 | 0.58 | 0.22 | 0.13 | 0.39 | 0.15 | 0.26 | 0.03 | 0 | 0 | 0 | 0.22 | 0 | 0 | 0 | 0 | 0 | 0 | 0 | 0 | 0 | 0 |
| 3.45 | 0.57 | 0.43 | 0.22 | 0.58 | 0.19 | 0.37 | 0.10 | 0.13 | 0.03 | 0 | 0.28 | 0 | 0 | 0 | 0 | 0 | 0 | 0 | 0 | 0 | 0 |
| 3.55 | 0.63 | 0.65 | 0.35 | 0.90 | 0.22 | 0.46 | 0.76 | 1.59 | 0.12 | 0 | 0.42 | 0 | 0 | 0 | 0 | 0 | 0 | 0 | 0 | 0 | 0 |
| 3.65 | 0.83 | 0.93 | 0.56 | 1.24 | 0.39 | 0.65 | 2.08 | 6.37 | 1.00 | 0.02 | 1.06 | 0 | 0 | 0 | 0 | 0 | 0 | 0 | 0 | 0 | 0 |
| 3.75 | 0.94 | 1.06 | 0.71 | 1.30 | 0.55 | 0.87 | 2.68 | 11.38 | 3.14 | 0.53 | 2.98 | 0 | 0 | 0 | 0 | 0 | 0 | 0 | 0 | 0 | 0.26 |
| 3.85 | 0.88 | 1.16 | 1.14 | 1.40 | 0.91 | 1.14 | 2.11 | 11.54 | 4.30 | 3.06 | 6.38 | 0 | 0 | 0 | 0 | 0 | 0 | 0 | 0 | 0 | 0 |
| 3.95 | 0.77 | 1.22 | 1.54 | 1.29 | 1.15 | 1.25 | 0.88 | 6.03 | 2.76 | 10.07 | 7.77 | 0 | 0 | 0 | 0 | 0 | 0.59 | 0 | 0 | 0 | 0 |
| 4.05 | 0.77 | 1.29 | 1.82 | 1.24 | 1.70 | 1.35 | 0.13 | 1.16 | 0.78 | 14.07 | 5.62 | 0 | 0 | 0 | 0 | 0 | 1.35 | 0 | 0 | 0 | 0 |
| 4.15 | 0.83 | 1.43 | 2.06 | 1.18 | 1.77 | 1.43 | 0 | 0.27 | 0.23 | 8.73 | 3.36 | 0 | 0 | 0 | 0 | 0 | 1.07 | 0 | 0 | 0 | 0.43 |
| 4.25 | 0.86 | 1.58 | 2.39 | 1.24 | 2.16 | 1.52 | 0 | 0.03 | 0.19 | 2.58 | 1.88 | 0 | 0 | 0 | 0 | 0 | 3.39 | 0 | 0 | 0 | 0.42 |
| 4.35 | 0.87 | 1.65 | 2.51 | 1.35 | 2.19 | 1.62 | 0 | 0.02 | 0.28 | 0.46 | 2.01 | 0 | 0 | 0 | 0 | 0 | 2.16 | 0 | 0 | 0 | 0.59 |
| 4.45 | 0.88 | 1.64 | 2.28 | 1.50 | 2.15 | 1.56 | 0.02 | 0.05 | 0.65 | 0.09 | 1.08 | 0 | 0 | 0 | 0 | 0 | 4.03 | 0 | 0 | 0 | 0.38 |
| 4.55 | 0.92 | 1.55 | 1.96 | 1.38 | 2.21 | 1.68 | 0.05 | 0 | 1.21 | 0.05 | 0.51 | 0 | 0 | 0 | 0.09 | 0 | 3.22 | 0.09 | 0 | 0 | 0 |
| 4.65 | 0.95 | 1.39 | 1.53 | 1.20 | 2.04 | 1.40 | 0.13 | 0 | 1.79 | 0 | 0.33 | 0 | 0.17 | 0 | 0 | 0 | 4.04 | 0.09 | 0 | 0 | 0.34 |
| 4.75 | 1.00 | 1.15 | 0.99 | 0.97 | 1.84 | 1.27 | 0.33 | 0 | 1.81 | 0 | 0.40 | 0 | 0.49 | 0 | 0.16 | 0 | 2.06 | 0 | 0 | 0 | 0.17 |
| 4.85 | 1.06 | 0.90 | 0.70 | 0.82 | 1.45 | 0.95 | 0.63 | 0 | 1.20 | 0.03 | 0.42 | 0.16 | 1.26 | 0 | 0.32 | 0 | 1.42 | 0 | 0 | 0 | 0.32 |
| 4.95 | 1.13 | 0.75 | 0.45 | 0.83 | 1.10 | 0.75 | 0.95 | 0 | 0.85 | 0.11 | 0.45 | 0.45 | 2.49 | 0.08 | 0.38 | 0.30 | 1.52 | 0 | 0 | 0 | 0.30 |
| 5.05 | 1.20 | 0.65 | 0.43 | 0.81 | 0.71 | 0.71 | 1.25 | 0.01 | 0.86 | 0.22 | 0.63 | 0.44 | 2.91 | 0.15 | 0.87 | 1.31 | 0.80 | 0.07 | 0.58 | 0 | 1.02 |
| 5.15 | 1.23 | 0.64 | 0.41 | 0.78 | 0.55 | 0.61 | 1.58 | 0.03 | 0.86 | 0.38 | 0.60 | 2.79 | 4.21 | 1.60 | 1.47 | 2.65 | 0.63 | 0 | 1.40 | 0 | 2.23 |
| 5.25 | 1.24 | 0.68 | 0.39 | 0.75 | 0.38 | 0.70 | 2.21 | 0.07 | 1.15 | 0.69 | 0.47 | 5.51 | 4.38 | 3.23 | 2.55 | 5.67 | 0.27 | 0.27 | 5.63 | 0.07 | 4.32 |
| 5.35 | 1.21 | 0.77 | 0.54 | 0.85 | 0.31 | 0.67 | 2.70 | 0.29 | 1.46 | 0.75 | 0.52 | 8.55 | 2.73 | 5.12 | 2.98 | 8.31 | 0.06 | 0.07 | 9.86 | 0.39 | 6.61 |
| 5.45 | 1.17 | 0.90 | 0.65 | 0.89 | 0.39 | 0.77 | 2.51 | 0.75 | 1.70 | 0.63 | 0.20 | 7.63 | 1.50 | 5.45 | 2.56 | 7.24 | 0.06 | 0.25 | 9.50 | 0.38 | 7.62 |
| 5.55 | 1.07 | 1.00 | 0.91 | 1.07 | 0.64 | 0.92 | 2.35 | 0.80 | 1.66 | 0.48 | 0.26 | 6.63 | 0.30 | 2.18 | 2.52 | 4.94 | 0.12 | 0.36 | 6.51 | 0.91 | 5.32 |
| 5.65 | 0.99 | 1.04 | 1.25 | 1.02 | 0.89 | 1.08 | 1.90 | 1.13 | 1.43 | 0.48 | 0.12 | 3.96 | 0.41 | 1.22 | 2.39 | 3.72 | 0 | 0.76 | 3.38 | 2.21 | 3.73 |
| 5.75 | 0.94 | 1.09 | 1.17 | 0.93 | 1.15 | 1.17 | 1.54 | 1.33 | 1.24 | 0.61 | 0.21 | 1.46 | 0 | 0.17 | 1.69 | 2.48 | 0.06 | 1.18 | 1.01 | 3.70 | 1.23 |

At 700 K:

| r (Å) | F–F | F–Ti | F–Co | F–Sb | F–Yb | F–Au | Ti–Ti | Ti–Co | Ti–Sb | Ti–Yb | Ti–Au | Co–Co | Co–Sb | Co–Yb | Co–Au | Sb–Sb | Sb–Yb | Sb–Au | Yb–Yb | Yb–Au | Au–Au |
| --- | --- | --- | --- | --- | --- | --- | --- | --- | --- | --- | --- | --- | --- | --- | --- | --- | --- | --- | --- | --- | --- |
| 1.65 | 0 | 1.43 | 0 | 0 | 0 | 0 | 0 | 0 | 0 | 0 | 0 | 0 | 0 | 0 | 0 | 0 | 0 | 0 | 0 | 0 | 0 |
| 1.75 | 0 | 6.83 | 0.07 | 1.98 | 0 | 0 | 0 | 0 | 0 | 0 | 0 | 0 | 0 | 0 | 0 | 0 | 0 | 0 | 0 | 0 | 0 |
| 1.85 | 0 | 7.66 | 1.78 | 14.38 | 0 | 0.03 | 0 | 0 | 0 | 0 | 0 | 0 | 0 | 0 | 0 | 0 | 0 | 0 | 0 | 0 | 0 |
| 1.95 | 0 | 6.30 | 6.40 | 6.96 | 0.38 | 1.11 | 0 | 0 | 0 | 0 | 0 | 0 | 0 | 0 | 0 | 0 | 0 | 0 | 0 | 0 | 0 |
| 2.05 | 0 | 2.93 | 7.73 | 2.42 | 3.08 | 4.50 | 0 | 0 | 0 | 0 | 0 | 0 | 0 | 0 | 0 | 0 | 0 | 0 | 0 | 0 | 0 |
| 2.15 | 0.01 | 0.95 | 3.84 | 0.41 | 7.27 | 4.15 | 0 | 0 | 0 | 0 | 0 | 0 | 0 | 0 | 0 | 0 | 0 | 0 | 0 | 0 | 0 |
| 2.25 | 0.14 | 0.32 | 1.69 | 0.06 | 6.53 | 1.85 | 0 | 0 | 0 | 0 | 0 | 0 | 0 | 0 | 0 | 0 | 0 | 0 | 0 | 0 | 0 |
| 2.35 | 0.66 | 0.09 | 0.56 | 0 | 3.18 | 1.03 | 0 | 0 | 0 | 0 | 0 | 0 | 0 | 0 | 0 | 0 | 0 | 0 | 0 | 0 | 0 |
| 2.45 | 1.64 | 0.02 | 0.16 | 0 | 1.16 | 0.81 | 0 | 0 | 0 | 0 | 0 | 0 | 0 | 0 | 0 | 0 | 0 | 0 | 0 | 0 | 0 |
| 2.55 | 2.65 | 0.01 | 0.04 | 0 | 0.53 | 0.78 | 0 | 0 | 0 | 0 | 0 | 0 | 0 | 0 | 0 | 0 | 0 | 0 | 0 | 0 | 0 |
| 2.65 | 3.07 | 0 | 0.02 | 0 | 0.25 | 0.81 | 0 | 0 | 0 | 0 | 0 | 0 | 0 | 0 | 0 | 0 | 0 | 0 | 0 | 0 | 0 |
| 2.75 | 2.69 | 0 | 0.01 | 0 | 0.19 | 0.77 | 0 | 0 | 0 | 0 | 0 | 0 | 0 | 0 | 0 | 0 | 0 | 0 | 0 | 0 | 0 |
| 2.85 | 2.01 | 0.01 | 0.01 | 0 | 0.11 | 0.59 | 0 | 0 | 0 | 0 | 0 | 0 | 0 | 0 | 0 | 0 | 0 | 0 | 0 | 0 | 0 |
| 2.95 | 1.36 | 0.01 | 0 | 0.02 | 0.12 | 0.47 | 0 | 0 | 0 | 0 | 0 | 0 | 0 | 0 | 0 | 0 | 0 | 0 | 0 | 0 | 0 |
| 3.05 | 0.98 | 0.02 | 0 | 0.04 | 0.19 | 0.32 | 0 | 0 | 0 | 0 | 0 | 0 | 0 | 0 | 0 | 0 | 0 | 0 | 0 | 0 | 0 |
| 3.15 | 0.73 | 0.05 | 0.06 | 0.12 | 0.11 | 0.27 | 0 | 0 | 0 | 0 | 0.03 | 0 | 0 | 0 | 0 | 0 | 0 | 0 | 0 | 0 | 0 |
| 3.25 | 0.66 | 0.12 | 0.09 | 0.21 | 0.12 | 0.27 | 0 | 0 | 0 | 0 | 0 | 0 | 0 | 0 | 0 | 0 | 0 | 0 | 0 | 0 | 0 |
| 3.35 | 0.60 | 0.23 | 0.15 | 0.38 | 0.17 | 0.26 | 0.02 | 0 | 0 | 0 | 0.14 | 0 | 0 | 0 | 0 | 0 | 0 | 0 | 0 | 0 | 0 |
| 3.45 | 0.61 | 0.43 | 0.22 | 0.55 | 0.21 | 0.29 | 0.08 | 0.26 | 0.03 | 0 | 0.29 | 0 | 0 | 0 | 0 | 0 | 0 | 0 | 0 | 0 | 0 |
| 3.55 | 0.66 | 0.62 | 0.48 | 0.62 | 0.28 | 0.41 | 0.57 | 1.88 | 0.10 | 0.07 | 0.54 | 0 | 0 | 0 | 0 | 0 | 0 | 0 | 0 | 0 | 0 |
| 3.65 | 0.82 | 0.86 | 0.67 | 0.96 | 0.45 | 0.61 | 1.75 | 6.52 | 1.17 | 0.14 | 1.38 | 0 | 0 | 0 | 0 | 0 | 0 | 0 | 0 | 0 | 0 |
| 3.75 | 0.95 | 1.02 | 0.85 | 1.30 | 0.66 | 0.85 | 2.88 | 11.55 | 2.82 | 0.71 | 2.96 | 0 | 0 | 0 | 0 | 0 | 0 | 0 | 0 | 0 | 0 |
| 3.85 | 0.88 | 1.15 | 1.11 | 1.30 | 0.95 | 0.92 | 1.98 | 10.82 | 3.42 | 3.94 | 5.71 | 0 | 0 | 0 | 0 | 0 | 0 | 0 | 0 | 0 | 0 |
| 3.95 | 0.79 | 1.24 | 1.40 | 1.31 | 1.23 | 1.21 | 1.10 | 5.38 | 3.10 | 9.58 | 7.49 | 0 | 0 | 0 | 0 | 0 | 0.12 | 0 | 0 | 0 | 0 |
| 4.05 | 0.79 | 1.29 | 1.82 | 1.35 | 1.59 | 1.41 | 0.32 | 2.09 | 1.19 | 13.44 | 5.50 | 0 | 0 | 0 | 0 | 0 | 0.35 | 0 | 0 | 0 | 0 |
| 4.15 | 0.79 | 1.44 | 2.14 | 1.20 | 1.85 | 1.53 | 0.09 | 0.44 | 0.51 | 8.30 | 3.32 | 0 | 0 | 0 | 0 | 0 | 1.20 | 0 | 0 | 0 | 0 |
| 4.25 | 0.84 | 1.58 | 2.12 | 1.30 | 2.00 | 1.52 | 0 | 0.09 | 0.33 | 2.89 | 2.88 | 0 | 0 | 0 | 0 | 0 | 1.04 | 0 | 0 | 0 | 0 |
| 4.35 | 0.86 | 1.62 | 2.40 | 1.49 | 2.18 | 1.68 | 0 | 0 | 0.35 | 0.90 | 1.64 | 0 | 0 | 0 | 0.10 | 0 | 2.00 | 0 | 0 | 0 | 0.40 |
| 4.45 | 0.89 | 1.60 | 2.24 | 1.45 | 2.21 | 1.73 | 0.02 | 0.02 | 0.73 | 0.21 | 1.20 | 0 | 0 | 0 | 0 | 0 | 2.86 | 0 | 0 | 0 | 0.57 |
| 4.55 | 0.93 | 1.57 | 1.95 | 1.27 | 2.23 | 1.61 | 0.08 | 0 | 0.98 | 0.03 | 0.76 | 0 | 0 | 0 | 0 | 0 | 2.00 | 0 | 0 | 0 | 0.37 |
| 4.65 | 0.95 | 1.33 | 1.43 | 1.19 | 2.08 | 1.43 | 0.12 | 0 | 1.45 | 0.03 | 0.52 | 0 | 0.09 | 0.09 | 0 | 0 | 3.04 | 0 | 0 | 0 | 0.52 |
| 4.75 | 1.00 | 1.13 | 1.00 | 1.07 | 1.78 | 1.25 | 0.31 | 0 | 1.37 | 0.01 | 0.43 | 0 | 0.58 | 0 | 0 | 0 | 2.58 | 0 | 0 | 0 | 0.33 |
| 4.85 | 1.08 | 0.92 | 0.69 | 0.96 | 1.42 | 0.94 | 0.58 | 0 | 1.33 | 0.05 | 0.28 | 0.16 | 0.48 | 0.08 | 0.32 | 0.16 | 2.95 | 0.08 | 0 | 0 | 0.32 |
| 4.95 | 1.12 | 0.77 | 0.50 | 0.87 | 1.10 | 0.83 | 0.73 | 0 | 1.13 | 0.13 | 0.28 | 0.31 | 2.91 | 0.38 | 0.15 | 0.46 | 2.06 | 0 | 0.31 | 0 | 0.46 |
| 5.05 | 1.16 | 0.71 | 0.41 | 0.83 | 0.72 | 0.61 | 1.11 | 0.02 | 1.35 | 0.42 | 0.32 | 0.89 | 3.76 | 1.03 | 0.44 | 1.03 | 1.70 | 0.07 | 0.29 | 0 | 0.59 |
| 5.15 | 1.22 | 0.67 | 0.38 | 0.80 | 0.45 | 0.66 | 1.72 | 0.05 | 0.89 | 0.49 | 0.63 | 2.98 | 3.61 | 1.77 | 0.57 | 2.97 | 0.92 | 0.14 | 2.55 | 0 | 2.26 |
| 5.25 | 1.23 | 0.69 | 0.40 | 0.83 | 0.40 | 0.68 | 2.18 | 0.10 | 1.06 | 0.58 | 0.73 | 4.77 | 3.81 | 3.06 | 1.29 | 5.61 | 1.09 | 0.07 | 5.72 | 0.27 | 4.07 |
| 5.35 | 1.20 | 0.79 | 0.48 | 0.76 | 0.35 | 0.61 | 2.71 | 0.21 | 1.28 | 0.68 | 0.50 | 7.49 | 2.43 | 4.73 | 2.43 | 6.04 | 0.46 | 0.26 | 7.86 | 0.13 | 6.96 |
| 5.45 | 1.15 | 0.91 | 0.69 | 0.80 | 0.46 | 0.68 | 2.73 | 0.43 | 1.24 | 0.50 | 0.31 | 7.34 | 1.90 | 4.37 | 2.60 | 6.33 | 0.13 | 0.51 | 8.97 | 0.57 | 6.70 |
| 5.55 | 1.07 | 1.03 | 0.96 | 0.91 | 0.62 | 0.86 | 2.46 | 0.61 | 1.38 | 0.41 | 0.27 | 6.95 | 1.04 | 2.63 | 3.78 | 5.13 | 0.12 | 0.24 | 6.83 | 1.03 | 6.48 |
| 5.65 | 1.02 | 1.08 | 1.24 | 1.02 | 0.83 | 1.11 | 1.93 | 0.79 | 1.55 | 0.40 | 0.15 | 4.49 | 0.24 | 0.94 | 3.94 | 4.72 | 0.29 | 0.41 | 3.65 | 2.48 | 3.42 |
| 5.75 | 0.97 | 1.11 | 1.22 | 0.89 | 1.06 | 1.13 | 1.64 | 0.90 | 1.19 | 0.54 | 0.14 | 2.28 | 0.06 | 0.40 | 3.12 | 4.09 | 0 | 1.02 | 1.36 | 3.07 | 1.83 |

At 825 K:

| r (Å) | F–F | F–Ti | F–Co | F–Sb | F–Yb | F–Au | Ti–Ti | Ti–Co | Ti–Sb | Ti–Yb | Ti–Au | Co–Co | Co–Sb | Co–Yb | Co–Au | Sb–Sb | Sb–Yb | Sb–Au | Yb–Yb | Yb–Au | Au–Au |
| --- | --- | --- | --- | --- | --- | --- | --- | --- | --- | --- | --- | --- | --- | --- | --- | --- | --- | --- | --- | --- | --- |
| 1.55 | 0 | 0.01 | 0 | 0 | 0 | 0 | 0 | 0 | 0 | 0 | 0 | 0 | 0 | 0 | 0 | 0 | 0 | 0 | 0 | 0 | 0 |
| 1.65 | 0 | 1.52 | 0 | 0 | 0 | 0 | 0 | 0 | 0 | 0 | 0 | 0 | 0 | 0 | 0 | 0 | 0 | 0 | 0 | 0 | 0 |
| 1.75 | 0 | 6.82 | 0.12 | 2.00 | 0 | 0 | 0 | 0 | 0 | 0 | 0 | 0 | 0 | 0 | 0 | 0 | 0 | 0 | 0 | 0 | 0 |
| 1.85 | 0 | 7.61 | 2.06 | 14.14 | 0.01 | 0.03 | 0 | 0 | 0 | 0 | 0 | 0 | 0 | 0 | 0 | 0 | 0 | 0 | 0 | 0 | 0 |
| 1.95 | 0 | 5.96 | 6.20 | 7.11 | 0.41 | 1.66 | 0 | 0 | 0 | 0 | 0 | 0 | 0 | 0 | 0 | 0 | 0 | 0 | 0 | 0 | 0 |
| 2.05 | 0 | 2.92 | 7.09 | 2.32 | 3.86 | 3.90 | 0 | 0 | 0 | 0 | 0 | 0 | 0 | 0 | 0 | 0 | 0 | 0 | 0 | 0 | 0 |
| 2.15 | 0.03 | 1.18 | 3.91 | 0.56 | 6.59 | 3.84 | 0 | 0 | 0 | 0 | 0 | 0 | 0 | 0 | 0 | 0 | 0 | 0 | 0 | 0 | 0 |
| 2.25 | 0.19 | 0.33 | 1.86 | 0.09 | 5.91 | 1.73 | 0 | 0 | 0 | 0 | 0 | 0 | 0 | 0 | 0 | 0 | 0 | 0 | 0 | 0 | 0 |
| 2.35 | 0.72 | 0.11 | 0.55 | 0 | 3.13 | 1.19 | 0 | 0 | 0 | 0 | 0 | 0 | 0 | 0 | 0 | 0 | 0 | 0 | 0 | 0 | 0 |
| 2.45 | 1.69 | 0.04 | 0.24 | 0 | 1.52 | 1.01 | 0 | 0 | 0 | 0 | 0 | 0 | 0 | 0 | 0 | 0 | 0 | 0 | 0 | 0 | 0 |
| 2.55 | 2.61 | 0.01 | 0.12 | 0 | 0.55 | 0.79 | 0 | 0 | 0 | 0 | 0 | 0 | 0 | 0 | 0 | 0 | 0 | 0 | 0 | 0 | 0 |
| 2.65 | 2.97 | 0.01 | 0.04 | 0 | 0.25 | 0.79 | 0 | 0 | 0 | 0 | 0 | 0 | 0 | 0 | 0 | 0 | 0 | 0 | 0 | 0 | 0 |
| 2.75 | 2.60 | 0.01 | 0.02 | 0 | 0.19 | 0.55 | 0 | 0 | 0 | 0 | 0 | 0 | 0 | 0 | 0 | 0 | 0 | 0 | 0 | 0 | 0 |
| 2.85 | 1.98 | 0.01 | 0.04 | 0.02 | 0.17 | 0.57 | 0 | 0 | 0 | 0 | 0 | 0 | 0 | 0 | 0 | 0 | 0 | 0 | 0 | 0 | 0 |
| 2.95 | 1.36 | 0.02 | 0.02 | 0.02 | 0.10 | 0.51 | 0 | 0 | 0 | 0 | 0.04 | 0 | 0 | 0 | 0 | 0 | 0 | 0 | 0 | 0 | 0 |
| 3.05 | 0.97 | 0.04 | 0.03 | 0.03 | 0.12 | 0.41 | 0 | 0 | 0 | 0 | 0 | 0 | 0 | 0 | 0 | 0 | 0 | 0 | 0 | 0 | 0 |
| 3.15 | 0.76 | 0.07 | 0.08 | 0.11 | 0.12 | 0.42 | 0 | 0 | 0 | 0 | 0.09 | 0 | 0 | 0 | 0 | 0 | 0 | 0 | 0 | 0 | 0 |
| 3.25 | 0.68 | 0.15 | 0.14 | 0.24 | 0.16 | 0.29 | 0 | 0.09 | 0 | 0 | 0.15 | 0 | 0 | 0 | 0 | 0 | 0 | 0 | 0 | 0 | 0 |
| 3.35 | 0.63 | 0.24 | 0.19 | 0.41 | 0.16 | 0.40 | 0.01 | 0.08 | 0 | 0 | 0.19 | 0 | 0 | 0 | 0 | 0 | 0 | 0 | 0 | 0 | 0 |
| 3.45 | 0.61 | 0.37 | 0.33 | 0.55 | 0.20 | 0.40 | 0.13 | 0.50 | 0.03 | 0 | 0.40 | 0 | 0 | 0 | 0 | 0 | 0 | 0 | 0 | 0 | 0 |
| 3.55 | 0.68 | 0.63 | 0.50 | 0.76 | 0.33 | 0.44 | 0.55 | 2.31 | 0.25 | 0.02 | 0.82 | 0 | 0 | 0 | 0 | 0 | 0 | 0 | 0 | 0 | 0 |
| 3.65 | 0.86 | 0.82 | 0.58 | 0.97 | 0.51 | 0.70 | 1.48 | 7.33 | 1.39 | 0.24 | 1.52 | 0 | 0 | 0 | 0 | 0 | 0 | 0 | 0 | 0 | 0 |
| 3.75 | 0.92 | 1.04 | 0.93 | 1.24 | 0.66 | 0.76 | 2.65 | 10.66 | 2.65 | 0.91 | 2.90 | 0 | 0 | 0 | 0 | 0 | 0 | 0 | 0 | 0 | 0 |
| 3.85 | 0.91 | 1.18 | 1.22 | 1.18 | 1.06 | 0.93 | 2.24 | 9.78 | 3.58 | 4.68 | 5.35 | 0 | 0 | 0 | 0 | 0 | 0.13 | 0 | 0 | 0 | 0 |
| 3.95 | 0.81 | 1.26 | 1.47 | 1.21 | 1.21 | 1.26 | 1.21 | 5.18 | 2.72 | 9.36 | 5.98 | 0 | 0 | 0 | 0.12 | 0 | 0.36 | 0 | 0 | 0 | 0.24 |
| 4.05 | 0.78 | 1.39 | 1.68 | 1.32 | 1.65 | 1.27 | 0.38 | 2.15 | 1.27 | 12.41 | 5.77 | 0 | 0 | 0 | 0 | 0 | 0.11 | 0 | 0 | 0 | 0.46 |
| 4.15 | 0.78 | 1.45 | 1.99 | 1.23 | 1.76 | 1.37 | 0.09 | 0.71 | 0.53 | 7.49 | 3.73 | 0 | 0 | 0 | 0 | 0 | 1.09 | 0 | 0 | 0 | 0.65 |
| 4.25 | 0.84 | 1.50 | 2.08 | 1.24 | 1.91 | 1.47 | 0.02 | 0.16 | 0.33 | 3.63 | 2.12 | 0 | 0 | 0 | 0.10 | 0 | 1.15 | 0.10 | 0 | 0 | 0.21 |
| 4.35 | 0.85 | 1.59 | 2.31 | 1.33 | 2.20 | 1.65 | 0.03 | 0.07 | 0.58 | 1.07 | 1.86 | 0 | 0.10 | 0 | 0 | 0 | 1.88 | 0.20 | 0 | 0 | 0.60 |
| 4.45 | 0.88 | 1.54 | 2.17 | 1.31 | 2.31 | 1.60 | 0.03 | 0.06 | 0.67 | 0.33 | 1.29 | 0 | 0 | 0 | 0 | 0 | 1.90 | 0 | 0 | 0 | 0.57 |
| 4.55 | 0.90 | 1.45 | 1.92 | 1.25 | 2.06 | 1.50 | 0.12 | 0.06 | 0.80 | 0.11 | 0.93 | 0 | 0.09 | 0 | 0 | 0 | 2.01 | 0.27 | 0 | 0 | 0.36 |
| 4.65 | 0.95 | 1.35 | 1.34 | 1.24 | 2.00 | 1.47 | 0.17 | 0 | 1.15 | 0.01 | 0.73 | 0 | 0.52 | 0 | 0.09 | 0.35 | 2.01 | 0 | 0 | 0 | 0.87 |
| 4.75 | 1.00 | 1.14 | 1.06 | 1.06 | 1.65 | 1.21 | 0.40 | 0.01 | 1.33 | 0.04 | 0.64 | 0 | 0.42 | 0 | 0.17 | 0 | 1.92 | 0.08 | 0 | 0 | 0.33 |
| 4.85 | 1.08 | 0.96 | 0.77 | 0.97 | 1.35 | 1.12 | 0.61 | 0.03 | 1.29 | 0.09 | 0.50 | 0.16 | 1.52 | 0.08 | 0.16 | 0.64 | 2.56 | 0 | 0 | 0 | 0.48 |
| 4.95 | 1.12 | 0.81 | 0.59 | 0.87 | 1.06 | 0.94 | 0.94 | 0.01 | 1.19 | 0.23 | 0.36 | 0.46 | 2.31 | 0.23 | 0.39 | 1.07 | 1.54 | 0.23 | 0.15 | 0 | 0.61 |
| 5.05 | 1.17 | 0.72 | 0.47 | 0.85 | 0.74 | 0.75 | 1.23 | 0.04 | 1.13 | 0.34 | 0.54 | 1.47 | 2.29 | 1.18 | 0.52 | 2.06 | 1.33 | 0.37 | 0.88 | 0 | 1.03 |
| 5.15 | 1.20 | 0.70 | 0.43 | 0.86 | 0.59 | 0.65 | 1.75 | 0.12 | 0.99 | 0.52 | 0.50 | 3.96 | 3.91 | 2.13 | 1.34 | 2.99 | 1.56 | 0.43 | 3.25 | 0.21 | 1.42 |
| 5.25 | 1.21 | 0.73 | 0.49 | 0.82 | 0.42 | 0.69 | 2.26 | 0.18 | 0.95 | 0.58 | 0.48 | 6.15 | 3.70 | 3.28 | 1.30 | 4.91 | 1.23 | 0.34 | 5.34 | 0 | 3.82 |
| 5.35 | 1.19 | 0.78 | 0.52 | 0.86 | 0.39 | 0.73 | 2.30 | 0.31 | 1.09 | 0.52 | 0.54 | 6.84 | 2.24 | 4.87 | 1.64 | 5.12 | 1.12 | 0.46 | 7.76 | 0.20 | 7.65 |
| 5.45 | 1.15 | 0.89 | 0.76 | 0.90 | 0.45 | 0.77 | 2.51 | 0.42 | 1.29 | 0.57 | 0.39 | 6.72 | 1.71 | 3.24 | 2.22 | 5.84 | 0.76 | 0.44 | 8.38 | 0.63 | 5.97 |
| 5.55 | 1.07 | 1.03 | 1.01 | 0.99 | 0.68 | 0.88 | 2.29 | 0.68 | 1.19 | 0.43 | 0.30 | 6.25 | 1.04 | 2.57 | 2.26 | 4.54 | 0.61 | 0.43 | 7.72 | 0.92 | 5.14 |
| 5.65 | 1.04 | 1.06 | 1.06 | 1.02 | 0.90 | 1.02 | 2.02 | 0.86 | 1.31 | 0.36 | 0.24 | 2.72 | 0.59 | 1.30 | 3.56 | 3.89 | 0.24 | 0.77 | 3.90 | 1.12 | 2.95 |
| 5.75 | 0.99 | 1.05 | 1.15 | 0.95 | 1.08 | 1.09 | 1.70 | 0.99 | 1.38 | 0.55 | 0.21 | 2.97 | 0.40 | 0.40 | 2.74 | 2.40 | 0.17 | 1.14 | 1.03 | 2.85 | 1.49 |
| 5.85 | 0.98 | 1.11 | 1.02 | 0.90 | 1.02 | 1.13 | 1.39 | 1.15 | 1.04 | 0.72 | 0.27 | 0.55 | 0.17 | 0.28 | 3.47 | 1.76 | 0.17 | 1.54 | 0.11 | 3.25 | 0.77 |

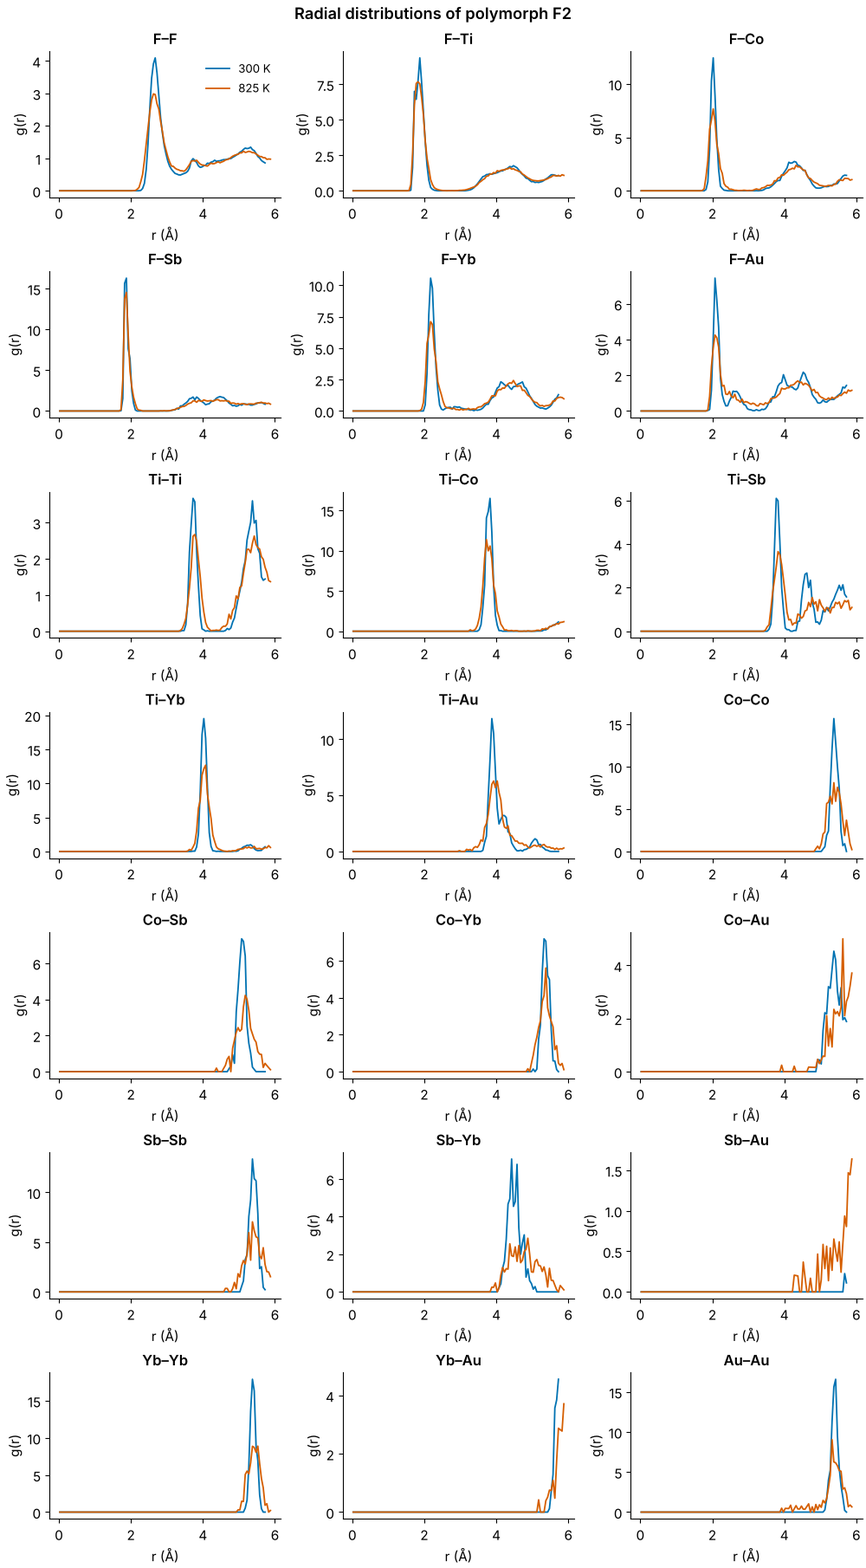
The radial distribution of each pair of elements in polymorph F2, at 300 and 825 K.

The number of neighbours is the integral of 4πr²ρ g(r) out to the minimum after the first peak, on the finer steps. A peak under 0.8 doesn't count, and a pair is left out unless g(r), smoothed, then falls to under 1 and under 0.6 of the peak within the range gathered.

| T (K) | Pair | Peak (Å) | Height | Minimum (Å) | Of the second round the first | Of the first round the second |
| --- | --- | --- | --- | --- | --- | --- |
| 300 | F–F | 2.68 | 4.1 | 3.40 | 8.70 | 8.70 |
| 425 | F–F | 2.62 | 3.7 | 3.40 | 8.60 | 8.60 |
| 550 | F–F | 2.68 | 3.4 | 3.45 | 8.75 | 8.75 |
| 700 | F–F | 2.62 | 3.1 | 3.40 | 8.40 | 8.40 |
| 825 | F–F | 2.62 | 3.0 | 3.45 | 8.60 | 8.60 |
| 300 | F–Ti | 1.88 | 9.4 | 2.55 | 1.00 | 6.00 |
| 425 | F–Ti | 1.88 | 8.9 | 2.60 | 1.00 | 6.00 |
| 550 | F–Ti | 1.88 | 8.2 | 2.90 | 1.00 | 6.00 |
| 700 | F–Ti | 1.88 | 7.8 | 2.75 | 1.00 | 6.00 |
| 825 | F–Ti | 1.83 | 7.7 | 2.65 | 1.00 | 5.99 |
| 300 | F–Co | 2.02 | 12.4 | 2.55 | 0.17 | 6.00 |
| 425 | F–Co | 2.02 | 9.9 | 2.65 | 0.17 | 6.00 |
| 550 | F–Co | 2.02 | 8.9 | 2.90 | 0.17 | 6.00 |
| 700 | F–Co | 2.02 | 8.2 | 3.00 | 0.17 | 6.00 |
| 825 | F–Co | 2.02 | 7.7 | 3.00 | 0.17 | 6.01 |
| 300 | F–Sb | 1.88 | 16.3 | 2.30 | 0.17 | 6.00 |
| 425 | F–Sb | 1.88 | 16.1 | 2.35 | 0.17 | 6.00 |
| 550 | F–Sb | 1.88 | 14.9 | 2.50 | 0.17 | 6.00 |
| 700 | F–Sb | 1.88 | 14.4 | 2.40 | 0.17 | 6.00 |
| 825 | F–Sb | 1.88 | 14.5 | 2.45 | 0.17 | 6.00 |
| 300 | F–Yb | 2.18 | 10.6 | 3.40 | 0.22 | 7.97 |
| 425 | F–Yb | 2.23 | 9.6 | 3.40 | 0.22 | 7.86 |
| 550 | F–Yb | 2.18 | 8.4 | 3.30 | 0.22 | 7.76 |
| 700 | F–Yb | 2.18 | 7.7 | 2.95 | 0.20 | 7.25 |
| 825 | F–Yb | 2.18 | 7.1 | 3.00 | 0.20 | 7.23 |
| 300 | F–Au | 2.08 | 7.4 | 2.45 | 0.11 | 4.09 |
| 425 | F–Au | 2.08 | 5.9 | 3.25 | 0.17 | 6.01 |
| 550 | F–Au | 2.12 | 5.2 | 3.30 | 0.17 | 6.11 |
| 700 | F–Au | 2.08 | 4.8 | 3.35 | 0.17 | 6.24 |
| 825 | F–Au | 2.08 | 4.3 | 3.30 | 0.17 | 6.17 |
| 300 | Ti–Ti | 3.73 | 3.7 | 4.30 | 1.33 | 1.33 |
| 425 | Ti–Ti | 3.73 | 3.5 | 4.25 | 1.33 | 1.33 |
| 550 | Ti–Ti | 3.78 | 2.8 | 4.25 | 1.33 | 1.33 |
| 700 | Ti–Ti | 3.78 | 3.0 | 4.35 | 1.33 | 1.33 |
| 825 | Ti–Ti | 3.78 | 2.7 | 4.35 | 1.34 | 1.34 |
| 300 | Ti–Co | 3.83 | 16.5 | 4.30 | 1.00 | 6.00 |
| 425 | Ti–Co | 3.83 | 15.4 | 4.40 | 1.00 | 6.00 |
| 550 | Ti–Co | 3.78 | 12.7 | 4.65 | 1.00 | 6.00 |
| 700 | Ti–Co | 3.78 | 12.8 | 4.60 | 1.00 | 6.00 |
| 825 | Ti–Co | 3.73 | 11.4 | 4.75 | 1.00 | 5.99 |
| 300 | Ti–Sb | 3.78 | 6.1 | 4.25 | 0.33 | 2.00 |
| 425 | Ti–Sb | 3.83 | 4.8 | 4.20 | 0.33 | 2.00 |
| 550 | Ti–Sb | 3.83 | 4.5 | 4.25 | 0.33 | 1.99 |
| 700 | Ti–Sb | 3.93 | 3.7 | 4.30 | 0.34 | 2.02 |
| 825 | Ti–Sb | 3.83 | 3.6 | 4.25 | 0.33 | 1.99 |
| 300 | Ti–Yb | 4.03 | 19.5 | 4.60 | 1.17 | 7.00 |
| 425 | Ti–Yb | 4.03 | 17.9 | 4.70 | 1.17 | 7.00 |
| 550 | Ti–Yb | 4.08 | 14.2 | 4.75 | 1.17 | 7.00 |
| 700 | Ti–Yb | 4.03 | 14.3 | 4.75 | 1.17 | 7.01 |
| 825 | Ti–Yb | 4.08 | 12.7 | 4.70 | 1.17 | 7.00 |
| 425 | Ti–Au | 3.93 | 9.6 | 5.65 | 1.17 | 7.00 |
| 550 | Ti–Au | 3.98 | 8.0 | 5.70 | 1.17 | 7.03 |
| 825 | Ti–Au | 4.03 | 6.3 | 5.75 | 1.18 | 7.09 |
| 300 | Co–Sb | 5.08 | 7.4 | 5.60 | 1.00 | 1.00 |
| 425 | Co–Sb | 5.03 | 5.9 | 5.65 | 1.00 | 1.00 |
| 300 | Sb–Yb | 4.42 | 7.1 | 5.25 | 1.00 | 1.00 |
| 425 | Sb–Yb | 4.67 | 5.2 | 5.60 | 0.99 | 0.99 |
| 550 | Sb–Yb | 4.62 | 4.9 | 5.70 | 1.00 | 1.00 |
| 825 | Sb–Yb | 4.88 | 2.9 | 5.75 | 0.95 | 0.95 |

### Vibrational spectra

Each element's spectrum is the power of the Fourier transform of its velocities, in overlapping windows of 4 ps, with the frequencies corrected for the time step. For comparison the 828 harmonic modes of the same box were found at 0 K by finite displacements, up to 25.1 THz, and none is imaginary beyond 0.3i THz. The difference between the two is from expansion and anharmonic motion.

The spectrum of F in 1/THz, smoothed by a Gaussian of σ = 0.30 THz, up to 28.8 THz and without the empty rows:

| THz | Harmonic | 300 K | 425 K | 550 K | 700 K | 825 K |
| --- | --- | --- | --- | --- | --- | --- |
| 0.25 | 0.005 | 0.004 | 0.004 | 0.004 | 0.006 | 0.009 |
| 0.75 | 0.014 | 0.016 | 0.019 | 0.021 | 0.024 | 0.025 |
| 1.25 | 0.036 | 0.039 | 0.041 | 0.047 | 0.047 | 0.047 |
| 1.75 | 0.059 | 0.054 | 0.058 | 0.064 | 0.062 | 0.062 |
| 2.25 | 0.069 | 0.067 | 0.070 | 0.071 | 0.069 | 0.070 |
| 2.75 | 0.080 | 0.079 | 0.077 | 0.078 | 0.076 | 0.075 |
| 3.25 | 0.083 | 0.080 | 0.079 | 0.079 | 0.081 | 0.079 |
| 3.75 | 0.083 | 0.081 | 0.083 | 0.084 | 0.084 | 0.082 |
| 4.25 | 0.089 | 0.089 | 0.084 | 0.082 | 0.082 | 0.082 |
| 4.75 | 0.083 | 0.082 | 0.077 | 0.076 | 0.076 | 0.077 |
| 5.25 | 0.075 | 0.076 | 0.075 | 0.073 | 0.076 | 0.076 |
| 5.75 | 0.080 | 0.081 | 0.079 | 0.077 | 0.077 | 0.076 |
| 6.25 | 0.080 | 0.078 | 0.078 | 0.079 | 0.075 | 0.076 |
| 6.75 | 0.083 | 0.075 | 0.076 | 0.076 | 0.072 | 0.075 |
| 7.25 | 0.066 | 0.065 | 0.071 | 0.069 | 0.070 | 0.071 |
| 7.75 | 0.063 | 0.066 | 0.071 | 0.068 | 0.069 | 0.071 |
| 8.25 | 0.078 | 0.079 | 0.076 | 0.076 | 0.075 | 0.076 |
| 8.75 | 0.079 | 0.077 | 0.075 | 0.077 | 0.081 | 0.078 |
| 9.25 | 0.068 | 0.070 | 0.071 | 0.076 | 0.077 | 0.076 |
| 9.75 | 0.065 | 0.066 | 0.067 | 0.069 | 0.067 | 0.068 |
| 10.25 | 0.050 | 0.054 | 0.054 | 0.052 | 0.051 | 0.052 |
| 10.75 | 0.036 | 0.035 | 0.034 | 0.032 | 0.034 | 0.036 |
| 11.25 | 0.016 | 0.020 | 0.022 | 0.022 | 0.026 | 0.027 |
| 11.75 | 0.009 | 0.016 | 0.019 | 0.021 | 0.024 | 0.023 |
| 12.25 | 0.012 | 0.018 | 0.021 | 0.021 | 0.023 | 0.022 |
| 12.75 | 0.019 | 0.022 | 0.023 | 0.021 | 0.023 | 0.022 |
| 13.25 | 0.020 | 0.023 | 0.024 | 0.022 | 0.023 | 0.023 |
| 13.75 | 0.023 | 0.025 | 0.025 | 0.023 | 0.023 | 0.022 |
| 14.25 | 0.026 | 0.027 | 0.024 | 0.024 | 0.023 | 0.021 |
| 14.75 | 0.036 | 0.027 | 0.023 | 0.023 | 0.022 | 0.021 |
| 15.25 | 0.024 | 0.026 | 0.023 | 0.022 | 0.021 | 0.021 |
| 15.75 | 0.025 | 0.025 | 0.022 | 0.021 | 0.021 | 0.020 |
| 16.25 | 0.024 | 0.022 | 0.021 | 0.020 | 0.020 | 0.019 |
| 16.75 | 0.015 | 0.019 | 0.020 | 0.018 | 0.018 | 0.018 |
| 17.25 | 0.019 | 0.017 | 0.018 | 0.017 | 0.017 | 0.017 |
| 17.75 | 0.015 | 0.017 | 0.017 | 0.017 | 0.017 | 0.017 |
| 18.25 | 0.017 | 0.019 | 0.019 | 0.019 | 0.020 | 0.019 |
| 18.75 | 0.020 | 0.024 | 0.024 | 0.022 | 0.022 | 0.021 |
| 19.25 | 0.031 | 0.026 | 0.025 | 0.023 | 0.023 | 0.022 |
| 19.75 | 0.030 | 0.028 | 0.026 | 0.024 | 0.025 | 0.024 |
| 20.25 | 0.030 | 0.030 | 0.026 | 0.026 | 0.026 | 0.024 |
| 20.75 | 0.023 | 0.025 | 0.023 | 0.026 | 0.024 | 0.023 |
| 21.25 | 0.024 | 0.019 | 0.016 | 0.020 | 0.018 | 0.020 |
| 21.75 | 0.011 | 0.013 | 0.012 | 0.018 | 0.016 | 0.019 |
| 22.25 | 0.012 | 0.018 | 0.018 | 0.018 | 0.018 | 0.018 |
| 22.75 | 0.020 | 0.019 | 0.022 | 0.020 | 0.019 | 0.019 |
| 23.25 | 0.024 | 0.018 | 0.020 | 0.018 | 0.017 | 0.017 |
| 23.75 | 0.017 | 0.015 | 0.017 | 0.015 | 0.015 | 0.014 |
| 24.25 | 0.013 | 0.013 | 0.015 | 0.011 | 0.010 | 0.011 |
| 24.75 | 0.012 | 0.009 | 0.008 | 0.006 | 0.005 | 0.005 |
| 25.25 | 0.005 | 0.003 | 0.003 | 0.002 | 0.002 | 0.002 |
| 25.75 | 0.000 | 0.001 | 0.001 | 0.001 | 0.001 | 0.001 |
| 26.25 | 0.000 | 0.000 | 0.001 | 0.001 | 0.001 | 0.001 |
| 26.75 | 0.000 | 0.000 | 0.001 | 0.001 | 0.001 | 0.001 |
| 27.25 | 0.000 | 0.000 | 0.000 | 0.000 | 0.001 | 0.001 |
| 27.75 | 0.000 | 0.000 | 0.000 | 0.000 | 0.000 | 0.001 |

The spectrum of Ti in 1/THz, smoothed by a Gaussian of σ = 0.30 THz, up to 28.8 THz and without the empty rows:

| THz | Harmonic | 300 K | 425 K | 550 K | 700 K | 825 K |
| --- | --- | --- | --- | --- | --- | --- |
| 0.25 | 0.010 | 0.007 | 0.005 | 0.005 | 0.006 | 0.009 |
| 0.75 | 0.019 | 0.021 | 0.021 | 0.024 | 0.026 | 0.028 |
| 1.25 | 0.041 | 0.044 | 0.044 | 0.051 | 0.053 | 0.054 |
| 1.75 | 0.061 | 0.053 | 0.057 | 0.064 | 0.064 | 0.065 |
| 2.25 | 0.061 | 0.055 | 0.059 | 0.060 | 0.059 | 0.063 |
| 2.75 | 0.050 | 0.055 | 0.054 | 0.057 | 0.058 | 0.058 |
| 3.25 | 0.053 | 0.055 | 0.056 | 0.057 | 0.059 | 0.057 |
| 3.75 | 0.051 | 0.050 | 0.052 | 0.055 | 0.058 | 0.058 |
| 4.25 | 0.049 | 0.051 | 0.048 | 0.051 | 0.055 | 0.056 |
| 4.75 | 0.047 | 0.047 | 0.045 | 0.047 | 0.049 | 0.051 |
| 5.25 | 0.045 | 0.043 | 0.043 | 0.044 | 0.045 | 0.044 |
| 5.75 | 0.042 | 0.041 | 0.040 | 0.044 | 0.043 | 0.042 |
| 6.25 | 0.043 | 0.045 | 0.044 | 0.047 | 0.045 | 0.046 |
| 6.75 | 0.050 | 0.055 | 0.053 | 0.052 | 0.053 | 0.053 |
| 7.25 | 0.055 | 0.056 | 0.060 | 0.056 | 0.059 | 0.059 |
| 7.75 | 0.055 | 0.057 | 0.059 | 0.058 | 0.061 | 0.061 |
| 8.25 | 0.057 | 0.063 | 0.060 | 0.065 | 0.063 | 0.064 |
| 8.75 | 0.064 | 0.070 | 0.070 | 0.075 | 0.073 | 0.072 |
| 9.25 | 0.076 | 0.082 | 0.079 | 0.085 | 0.081 | 0.080 |
| 9.75 | 0.096 | 0.093 | 0.086 | 0.086 | 0.078 | 0.076 |
| 10.25 | 0.084 | 0.081 | 0.073 | 0.066 | 0.064 | 0.060 |
| 10.75 | 0.066 | 0.056 | 0.051 | 0.044 | 0.048 | 0.044 |
| 11.25 | 0.031 | 0.035 | 0.035 | 0.032 | 0.039 | 0.036 |
| 11.75 | 0.023 | 0.026 | 0.027 | 0.029 | 0.032 | 0.030 |
| 12.25 | 0.021 | 0.024 | 0.025 | 0.028 | 0.024 | 0.026 |
| 12.75 | 0.024 | 0.022 | 0.023 | 0.023 | 0.023 | 0.025 |
| 13.25 | 0.017 | 0.020 | 0.023 | 0.022 | 0.025 | 0.024 |
| 13.75 | 0.016 | 0.021 | 0.026 | 0.024 | 0.027 | 0.024 |
| 14.25 | 0.019 | 0.023 | 0.026 | 0.026 | 0.028 | 0.026 |
| 14.75 | 0.025 | 0.030 | 0.031 | 0.031 | 0.031 | 0.031 |
| 15.25 | 0.040 | 0.044 | 0.039 | 0.035 | 0.033 | 0.033 |
| 15.75 | 0.055 | 0.046 | 0.039 | 0.035 | 0.033 | 0.031 |
| 16.25 | 0.036 | 0.037 | 0.034 | 0.032 | 0.030 | 0.029 |
| 16.75 | 0.028 | 0.033 | 0.035 | 0.029 | 0.028 | 0.027 |
| 17.25 | 0.038 | 0.031 | 0.031 | 0.028 | 0.026 | 0.025 |
| 17.75 | 0.032 | 0.029 | 0.026 | 0.026 | 0.024 | 0.023 |
| 18.25 | 0.029 | 0.026 | 0.024 | 0.024 | 0.023 | 0.023 |
| 18.75 | 0.022 | 0.024 | 0.023 | 0.024 | 0.023 | 0.022 |
| 19.25 | 0.026 | 0.023 | 0.022 | 0.022 | 0.021 | 0.021 |
| 19.75 | 0.023 | 0.021 | 0.019 | 0.020 | 0.019 | 0.021 |
| 20.25 | 0.017 | 0.020 | 0.019 | 0.023 | 0.019 | 0.022 |
| 20.75 | 0.018 | 0.023 | 0.021 | 0.024 | 0.020 | 0.023 |
| 21.25 | 0.026 | 0.019 | 0.017 | 0.020 | 0.018 | 0.022 |
| 21.75 | 0.014 | 0.012 | 0.015 | 0.019 | 0.021 | 0.026 |
| 22.25 | 0.008 | 0.020 | 0.031 | 0.029 | 0.034 | 0.036 |
| 22.75 | 0.039 | 0.041 | 0.049 | 0.045 | 0.043 | 0.043 |
| 23.25 | 0.058 | 0.044 | 0.050 | 0.045 | 0.043 | 0.040 |
| 23.75 | 0.047 | 0.042 | 0.046 | 0.040 | 0.040 | 0.038 |
| 24.25 | 0.037 | 0.038 | 0.042 | 0.031 | 0.029 | 0.030 |
| 24.75 | 0.037 | 0.025 | 0.023 | 0.017 | 0.015 | 0.015 |
| 25.25 | 0.015 | 0.007 | 0.007 | 0.007 | 0.006 | 0.006 |
| 25.75 | 0.001 | 0.002 | 0.003 | 0.003 | 0.003 | 0.003 |
| 26.25 | 0.000 | 0.001 | 0.001 | 0.002 | 0.002 | 0.002 |
| 26.75 | 0.000 | 0.001 | 0.001 | 0.001 | 0.002 | 0.002 |
| 27.25 | 0.000 | 0.001 | 0.001 | 0.001 | 0.001 | 0.001 |
| 27.75 | 0.000 | 0.000 | 0.001 | 0.001 | 0.001 | 0.001 |
| 28.25 | 0.000 | 0.000 | 0.001 | 0.001 | 0.001 | 0.001 |
| 28.75 | 0.000 | 0.000 | 0.001 | 0.001 | 0.001 | 0.001 |

The spectrum of Co in 1/THz, smoothed by a Gaussian of σ = 0.30 THz, up to 28.8 THz and without the empty rows:

| THz | Harmonic | 300 K | 425 K | 550 K | 700 K | 825 K |
| --- | --- | --- | --- | --- | --- | --- |
| 0.25 | 0.011 | 0.007 | 0.005 | 0.004 | 0.005 | 0.007 |
| 0.75 | 0.017 | 0.017 | 0.017 | 0.018 | 0.022 | 0.025 |
| 1.25 | 0.033 | 0.035 | 0.033 | 0.046 | 0.045 | 0.051 |
| 1.75 | 0.057 | 0.048 | 0.050 | 0.068 | 0.068 | 0.071 |
| 2.25 | 0.073 | 0.069 | 0.076 | 0.086 | 0.084 | 0.089 |
| 2.75 | 0.074 | 0.080 | 0.079 | 0.088 | 0.083 | 0.097 |
| 3.25 | 0.066 | 0.075 | 0.074 | 0.078 | 0.086 | 0.107 |
| 3.75 | 0.052 | 0.073 | 0.080 | 0.088 | 0.105 | 0.124 |
| 4.25 | 0.067 | 0.098 | 0.098 | 0.116 | 0.129 | 0.139 |
| 4.75 | 0.100 | 0.130 | 0.128 | 0.150 | 0.161 | 0.155 |
| 5.25 | 0.139 | 0.176 | 0.184 | 0.177 | 0.182 | 0.168 |
| 5.75 | 0.220 | 0.210 | 0.209 | 0.182 | 0.168 | 0.158 |
| 6.25 | 0.180 | 0.172 | 0.173 | 0.150 | 0.138 | 0.118 |
| 6.75 | 0.137 | 0.126 | 0.128 | 0.111 | 0.097 | 0.090 |
| 7.25 | 0.120 | 0.090 | 0.096 | 0.082 | 0.080 | 0.081 |
| 7.75 | 0.082 | 0.066 | 0.069 | 0.065 | 0.060 | 0.064 |
| 8.25 | 0.042 | 0.047 | 0.050 | 0.050 | 0.046 | 0.050 |
| 8.75 | 0.040 | 0.044 | 0.045 | 0.047 | 0.046 | 0.047 |
| 9.25 | 0.038 | 0.045 | 0.044 | 0.050 | 0.048 | 0.047 |
| 9.75 | 0.057 | 0.063 | 0.061 | 0.060 | 0.055 | 0.049 |
| 10.25 | 0.127 | 0.094 | 0.081 | 0.068 | 0.065 | 0.053 |
| 10.75 | 0.125 | 0.084 | 0.073 | 0.056 | 0.057 | 0.047 |
| 11.25 | 0.059 | 0.048 | 0.043 | 0.039 | 0.043 | 0.037 |
| 11.75 | 0.030 | 0.028 | 0.025 | 0.027 | 0.028 | 0.028 |
| 12.25 | 0.017 | 0.016 | 0.015 | 0.017 | 0.018 | 0.018 |
| 12.75 | 0.003 | 0.009 | 0.011 | 0.012 | 0.013 | 0.012 |
| 13.25 | 0.001 | 0.007 | 0.008 | 0.009 | 0.010 | 0.010 |
| 13.75 | 0.001 | 0.006 | 0.006 | 0.007 | 0.008 | 0.008 |
| 14.25 | 0.002 | 0.005 | 0.005 | 0.006 | 0.006 | 0.007 |
| 14.75 | 0.003 | 0.004 | 0.004 | 0.005 | 0.005 | 0.005 |
| 15.25 | 0.002 | 0.003 | 0.003 | 0.004 | 0.004 | 0.004 |
| 15.75 | 0.001 | 0.002 | 0.003 | 0.003 | 0.003 | 0.004 |
| 16.25 | 0.001 | 0.002 | 0.002 | 0.003 | 0.003 | 0.003 |
| 16.75 | 0.000 | 0.001 | 0.002 | 0.002 | 0.002 | 0.003 |
| 17.25 | 0.001 | 0.001 | 0.002 | 0.002 | 0.002 | 0.002 |
| 17.75 | 0.000 | 0.001 | 0.001 | 0.002 | 0.002 | 0.002 |
| 18.25 | 0.001 | 0.002 | 0.002 | 0.002 | 0.002 | 0.002 |
| 18.75 | 0.001 | 0.002 | 0.003 | 0.003 | 0.003 | 0.002 |
| 19.25 | 0.003 | 0.003 | 0.003 | 0.003 | 0.003 | 0.002 |
| 19.75 | 0.004 | 0.002 | 0.002 | 0.002 | 0.002 | 0.002 |
| 20.25 | 0.002 | 0.002 | 0.002 | 0.002 | 0.002 | 0.002 |
| 20.75 | 0.001 | 0.001 | 0.001 | 0.001 | 0.001 | 0.001 |
| 21.25 | 0.001 | 0.001 | 0.001 | 0.001 | 0.001 | 0.001 |
| 21.75 | 0.000 | 0.001 | 0.001 | 0.001 | 0.001 | 0.001 |
| 22.25 | 0.000 | 0.000 | 0.001 | 0.001 | 0.001 | 0.001 |
| 22.75 | 0.000 | 0.000 | 0.001 | 0.001 | 0.001 | 0.001 |
| 23.25 | 0.000 | 0.000 | 0.001 | 0.001 | 0.001 | 0.001 |
| 23.75 | 0.000 | 0.000 | 0.001 | 0.001 | 0.001 | 0.001 |
| 24.25 | 0.000 | 0.000 | 0.000 | 0.000 | 0.001 | 0.001 |
| 24.75 | 0.000 | 0.000 | 0.000 | 0.000 | 0.000 | 0.001 |

The spectrum of Sb in 1/THz, smoothed by a Gaussian of σ = 0.30 THz, up to 28.8 THz and without the empty rows:

| THz | Harmonic | 300 K | 425 K | 550 K | 700 K | 825 K |
| --- | --- | --- | --- | --- | --- | --- |
| 0.25 | 0.026 | 0.019 | 0.029 | 0.026 | 0.049 | 0.072 |
| 0.75 | 0.078 | 0.089 | 0.123 | 0.130 | 0.172 | 0.177 |
| 1.25 | 0.213 | 0.212 | 0.238 | 0.265 | 0.244 | 0.238 |
| 1.75 | 0.242 | 0.206 | 0.226 | 0.228 | 0.194 | 0.191 |
| 2.25 | 0.161 | 0.143 | 0.144 | 0.118 | 0.104 | 0.112 |
| 2.75 | 0.098 | 0.090 | 0.080 | 0.063 | 0.057 | 0.066 |
| 3.25 | 0.061 | 0.059 | 0.058 | 0.046 | 0.049 | 0.046 |
| 3.75 | 0.052 | 0.057 | 0.057 | 0.052 | 0.058 | 0.046 |
| 4.25 | 0.056 | 0.060 | 0.055 | 0.051 | 0.054 | 0.048 |
| 4.75 | 0.047 | 0.047 | 0.046 | 0.042 | 0.041 | 0.040 |
| 5.25 | 0.034 | 0.035 | 0.040 | 0.034 | 0.035 | 0.035 |
| 5.75 | 0.030 | 0.030 | 0.036 | 0.031 | 0.030 | 0.034 |
| 6.25 | 0.030 | 0.029 | 0.037 | 0.032 | 0.037 | 0.037 |
| 6.75 | 0.037 | 0.037 | 0.043 | 0.042 | 0.042 | 0.045 |
| 7.25 | 0.047 | 0.046 | 0.056 | 0.050 | 0.056 | 0.059 |
| 7.75 | 0.061 | 0.064 | 0.071 | 0.065 | 0.066 | 0.073 |
| 8.25 | 0.063 | 0.077 | 0.074 | 0.079 | 0.083 | 0.080 |
| 8.75 | 0.081 | 0.081 | 0.071 | 0.070 | 0.083 | 0.073 |
| 9.25 | 0.072 | 0.068 | 0.061 | 0.067 | 0.063 | 0.058 |
| 9.75 | 0.034 | 0.043 | 0.046 | 0.050 | 0.047 | 0.045 |
| 10.25 | 0.016 | 0.026 | 0.033 | 0.032 | 0.029 | 0.031 |
| 10.75 | 0.024 | 0.026 | 0.026 | 0.019 | 0.018 | 0.019 |
| 11.25 | 0.031 | 0.018 | 0.016 | 0.010 | 0.012 | 0.011 |
| 11.75 | 0.009 | 0.007 | 0.007 | 0.005 | 0.008 | 0.007 |
| 12.25 | 0.000 | 0.003 | 0.004 | 0.004 | 0.005 | 0.005 |
| 12.75 | 0.000 | 0.002 | 0.003 | 0.003 | 0.004 | 0.004 |
| 13.25 | 0.000 | 0.002 | 0.003 | 0.003 | 0.003 | 0.003 |
| 13.75 | 0.000 | 0.002 | 0.003 | 0.003 | 0.003 | 0.003 |
| 14.25 | 0.002 | 0.004 | 0.003 | 0.003 | 0.003 | 0.003 |
| 14.75 | 0.006 | 0.004 | 0.004 | 0.003 | 0.004 | 0.003 |
| 15.25 | 0.003 | 0.005 | 0.004 | 0.004 | 0.004 | 0.004 |
| 15.75 | 0.004 | 0.007 | 0.005 | 0.005 | 0.005 | 0.004 |
| 16.25 | 0.012 | 0.007 | 0.005 | 0.005 | 0.005 | 0.004 |
| 16.75 | 0.003 | 0.004 | 0.004 | 0.004 | 0.004 | 0.004 |
| 17.25 | 0.001 | 0.003 | 0.003 | 0.004 | 0.004 | 0.004 |
| 17.75 | 0.001 | 0.004 | 0.005 | 0.005 | 0.004 | 0.005 |
| 18.25 | 0.004 | 0.009 | 0.008 | 0.007 | 0.006 | 0.006 |
| 18.75 | 0.018 | 0.014 | 0.011 | 0.009 | 0.009 | 0.008 |
| 19.25 | 0.015 | 0.015 | 0.016 | 0.014 | 0.015 | 0.014 |
| 19.75 | 0.019 | 0.025 | 0.028 | 0.020 | 0.027 | 0.023 |
| 20.25 | 0.039 | 0.035 | 0.030 | 0.030 | 0.043 | 0.034 |
| 20.75 | 0.032 | 0.043 | 0.039 | 0.050 | 0.055 | 0.045 |
| 21.25 | 0.057 | 0.052 | 0.040 | 0.059 | 0.052 | 0.059 |
| 21.75 | 0.034 | 0.064 | 0.038 | 0.080 | 0.054 | 0.059 |
| 22.25 | 0.084 | 0.087 | 0.037 | 0.048 | 0.028 | 0.024 |
| 22.75 | 0.037 | 0.022 | 0.012 | 0.010 | 0.008 | 0.007 |
| 23.25 | 0.004 | 0.004 | 0.005 | 0.004 | 0.004 | 0.004 |
| 23.75 | 0.002 | 0.003 | 0.004 | 0.003 | 0.003 | 0.003 |
| 24.25 | 0.003 | 0.003 | 0.004 | 0.003 | 0.003 | 0.003 |
| 24.75 | 0.003 | 0.002 | 0.002 | 0.002 | 0.002 | 0.002 |
| 25.25 | 0.001 | 0.001 | 0.001 | 0.001 | 0.001 | 0.001 |
| 25.75 | 0.000 | 0.000 | 0.000 | 0.000 | 0.001 | 0.001 |

The spectrum of Yb in 1/THz, smoothed by a Gaussian of σ = 0.30 THz, up to 28.8 THz and without the empty rows:

| THz | Harmonic | 300 K | 425 K | 550 K | 700 K | 825 K |
| --- | --- | --- | --- | --- | --- | --- |
| 0.25 | 0.047 | 0.038 | 0.027 | 0.022 | 0.024 | 0.036 |
| 0.75 | 0.099 | 0.096 | 0.101 | 0.088 | 0.086 | 0.096 |
| 1.25 | 0.119 | 0.137 | 0.145 | 0.164 | 0.167 | 0.172 |
| 1.75 | 0.175 | 0.159 | 0.170 | 0.201 | 0.193 | 0.205 |
| 2.25 | 0.183 | 0.169 | 0.181 | 0.188 | 0.169 | 0.182 |
| 2.75 | 0.114 | 0.132 | 0.138 | 0.159 | 0.155 | 0.152 |
| 3.25 | 0.117 | 0.140 | 0.145 | 0.160 | 0.184 | 0.170 |
| 3.75 | 0.188 | 0.205 | 0.209 | 0.204 | 0.227 | 0.202 |
| 4.25 | 0.227 | 0.244 | 0.237 | 0.219 | 0.191 | 0.195 |
| 4.75 | 0.198 | 0.193 | 0.181 | 0.154 | 0.147 | 0.147 |
| 5.25 | 0.135 | 0.111 | 0.112 | 0.095 | 0.102 | 0.097 |
| 5.75 | 0.086 | 0.074 | 0.072 | 0.066 | 0.068 | 0.064 |
| 6.25 | 0.051 | 0.047 | 0.043 | 0.046 | 0.045 | 0.044 |
| 6.75 | 0.028 | 0.030 | 0.027 | 0.030 | 0.031 | 0.031 |
| 7.25 | 0.021 | 0.022 | 0.023 | 0.022 | 0.025 | 0.023 |
| 7.75 | 0.017 | 0.019 | 0.021 | 0.018 | 0.021 | 0.019 |
| 8.25 | 0.019 | 0.021 | 0.019 | 0.016 | 0.017 | 0.018 |
| 8.75 | 0.026 | 0.025 | 0.022 | 0.022 | 0.020 | 0.020 |
| 9.25 | 0.028 | 0.028 | 0.023 | 0.026 | 0.021 | 0.022 |
| 9.75 | 0.033 | 0.029 | 0.025 | 0.026 | 0.021 | 0.021 |
| 10.25 | 0.027 | 0.024 | 0.022 | 0.020 | 0.019 | 0.018 |
| 10.75 | 0.017 | 0.014 | 0.013 | 0.012 | 0.013 | 0.012 |
| 11.25 | 0.004 | 0.007 | 0.007 | 0.007 | 0.009 | 0.008 |
| 11.75 | 0.001 | 0.004 | 0.005 | 0.005 | 0.007 | 0.006 |
| 12.25 | 0.002 | 0.004 | 0.004 | 0.004 | 0.005 | 0.005 |
| 12.75 | 0.003 | 0.003 | 0.003 | 0.003 | 0.004 | 0.004 |
| 13.25 | 0.002 | 0.002 | 0.003 | 0.003 | 0.003 | 0.003 |
| 13.75 | 0.001 | 0.002 | 0.002 | 0.002 | 0.002 | 0.002 |
| 14.25 | 0.001 | 0.001 | 0.001 | 0.002 | 0.002 | 0.002 |
| 14.75 | 0.001 | 0.001 | 0.001 | 0.001 | 0.002 | 0.002 |
| 15.25 | 0.001 | 0.001 | 0.001 | 0.001 | 0.001 | 0.002 |
| 15.75 | 0.001 | 0.001 | 0.001 | 0.001 | 0.001 | 0.001 |
| 16.25 | 0.000 | 0.001 | 0.001 | 0.001 | 0.001 | 0.001 |
| 16.75 | 0.000 | 0.001 | 0.001 | 0.001 | 0.001 | 0.001 |
| 17.25 | 0.001 | 0.001 | 0.001 | 0.001 | 0.001 | 0.001 |
| 17.75 | 0.001 | 0.001 | 0.001 | 0.001 | 0.001 | 0.001 |
| 18.25 | 0.001 | 0.001 | 0.001 | 0.001 | 0.001 | 0.001 |
| 18.75 | 0.000 | 0.001 | 0.001 | 0.001 | 0.001 | 0.001 |
| 19.25 | 0.001 | 0.001 | 0.001 | 0.001 | 0.001 | 0.001 |
| 19.75 | 0.001 | 0.001 | 0.001 | 0.001 | 0.001 | 0.001 |
| 20.25 | 0.001 | 0.001 | 0.001 | 0.001 | 0.001 | 0.001 |
| 20.75 | 0.000 | 0.001 | 0.000 | 0.001 | 0.001 | 0.001 |
| 21.25 | 0.000 | 0.000 | 0.000 | 0.000 | 0.000 | 0.001 |
| 21.75 | 0.000 | 0.000 | 0.000 | 0.000 | 0.000 | 0.001 |
| 22.25 | 0.000 | 0.000 | 0.000 | 0.000 | 0.000 | 0.001 |
| 22.75 | 0.000 | 0.000 | 0.000 | 0.000 | 0.001 | 0.001 |
| 23.25 | 0.000 | 0.000 | 0.001 | 0.000 | 0.001 | 0.001 |

The spectrum of Au in 1/THz, smoothed by a Gaussian of σ = 0.30 THz, up to 28.8 THz and without the empty rows:

| THz | Harmonic | 300 K | 425 K | 550 K | 700 K | 825 K |
| --- | --- | --- | --- | --- | --- | --- |
| 0.25 | 0.043 | 0.037 | 0.026 | 0.085 | 0.075 | 0.105 |
| 0.75 | 0.106 | 0.135 | 0.117 | 0.233 | 0.223 | 0.243 |
| 1.25 | 0.281 | 0.309 | 0.263 | 0.350 | 0.350 | 0.324 |
| 1.75 | 0.394 | 0.345 | 0.370 | 0.331 | 0.335 | 0.316 |
| 2.25 | 0.270 | 0.274 | 0.319 | 0.224 | 0.241 | 0.249 |
| 2.75 | 0.214 | 0.218 | 0.217 | 0.163 | 0.168 | 0.172 |
| 3.25 | 0.129 | 0.134 | 0.133 | 0.116 | 0.115 | 0.110 |
| 3.75 | 0.079 | 0.084 | 0.090 | 0.089 | 0.080 | 0.084 |
| 4.25 | 0.065 | 0.075 | 0.084 | 0.072 | 0.074 | 0.072 |
| 4.75 | 0.073 | 0.068 | 0.073 | 0.059 | 0.068 | 0.063 |
| 5.25 | 0.055 | 0.051 | 0.054 | 0.046 | 0.045 | 0.044 |
| 5.75 | 0.033 | 0.037 | 0.036 | 0.033 | 0.030 | 0.029 |
| 6.25 | 0.024 | 0.026 | 0.028 | 0.027 | 0.025 | 0.022 |
| 6.75 | 0.027 | 0.025 | 0.027 | 0.024 | 0.023 | 0.019 |
| 7.25 | 0.021 | 0.022 | 0.022 | 0.019 | 0.019 | 0.017 |
| 7.75 | 0.018 | 0.020 | 0.019 | 0.015 | 0.015 | 0.013 |
| 8.25 | 0.023 | 0.016 | 0.016 | 0.012 | 0.012 | 0.010 |
| 8.75 | 0.014 | 0.012 | 0.011 | 0.010 | 0.010 | 0.009 |
| 9.25 | 0.012 | 0.014 | 0.012 | 0.010 | 0.011 | 0.010 |
| 9.75 | 0.024 | 0.019 | 0.016 | 0.013 | 0.011 | 0.011 |
| 10.25 | 0.025 | 0.019 | 0.015 | 0.010 | 0.009 | 0.009 |
| 10.75 | 0.014 | 0.011 | 0.008 | 0.007 | 0.007 | 0.007 |
| 11.25 | 0.002 | 0.005 | 0.005 | 0.005 | 0.006 | 0.006 |
| 11.75 | 0.000 | 0.003 | 0.004 | 0.004 | 0.005 | 0.005 |
| 12.25 | 0.001 | 0.003 | 0.004 | 0.003 | 0.004 | 0.004 |
| 12.75 | 0.002 | 0.003 | 0.004 | 0.004 | 0.004 | 0.004 |
| 13.25 | 0.002 | 0.003 | 0.004 | 0.004 | 0.003 | 0.004 |
| 13.75 | 0.003 | 0.004 | 0.004 | 0.003 | 0.003 | 0.003 |
| 14.25 | 0.004 | 0.005 | 0.003 | 0.003 | 0.002 | 0.002 |
| 14.75 | 0.008 | 0.003 | 0.002 | 0.002 | 0.002 | 0.002 |
| 15.25 | 0.002 | 0.002 | 0.001 | 0.002 | 0.002 | 0.002 |
| 15.75 | 0.001 | 0.001 | 0.001 | 0.001 | 0.002 | 0.001 |
| 16.25 | 0.000 | 0.001 | 0.001 | 0.001 | 0.001 | 0.001 |
| 16.75 | 0.001 | 0.001 | 0.001 | 0.001 | 0.001 | 0.001 |
| 17.25 | 0.001 | 0.001 | 0.001 | 0.001 | 0.001 | 0.001 |
| 17.75 | 0.000 | 0.001 | 0.001 | 0.001 | 0.001 | 0.001 |
| 18.25 | 0.001 | 0.001 | 0.001 | 0.001 | 0.001 | 0.001 |
| 18.75 | 0.001 | 0.001 | 0.001 | 0.001 | 0.001 | 0.001 |
| 19.25 | 0.002 | 0.001 | 0.001 | 0.001 | 0.001 | 0.001 |
| 19.75 | 0.001 | 0.001 | 0.001 | 0.001 | 0.001 | 0.001 |
| 20.25 | 0.001 | 0.001 | 0.001 | 0.000 | 0.001 | 0.000 |

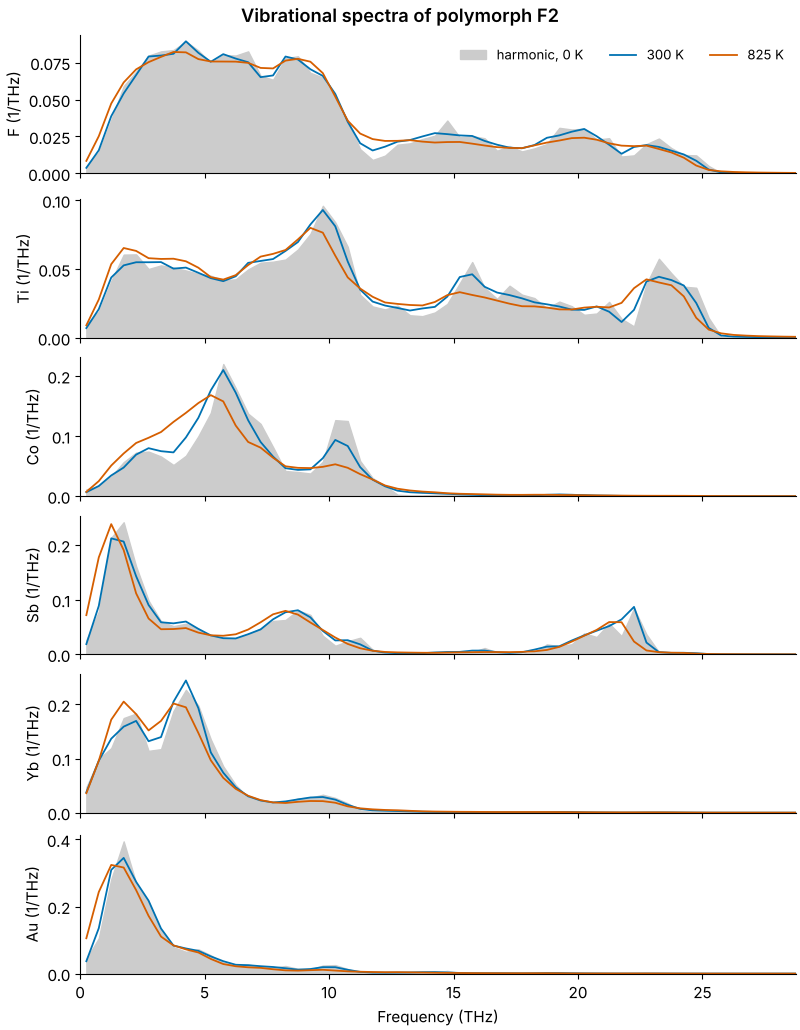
Each element's vibrational spectrum in polymorph F2, from its velocities at 300 and 825 K, over the harmonic spectrum of the same box at 0 K (grey). Each curve has an area of 1.

Each element's mean frequency is the first moment of its spectrum before smoothing, from 0.2 THz to a quarter above the highest harmonic mode. Broad tails count in it, so it can rise while the peaks fall. The table has it in THz, with the error from the scatter between parts of the run, and its change from the harmonic one.

| Element | Harmonic | 300 K | 425 K | 550 K | 700 K | 825 K |
| --- | --- | --- | --- | --- | --- | --- |
| F | 9.29 | 9.32 ± 0.09 (+0.4%) | 9.25 ± 0.07 (−0.4%) | 9.14 ± 0.09 (−1.6%) | 9.11 ± 0.08 (−1.9%) | 9.08 ± 0.08 (−2.3%) |
| Ti | 11.30 | 11.18 ± 0.09 (−1.1%) | 11.32 ± 0.13 (+0.2%) | 10.98 ± 0.19 (−2.8%) | 10.86 ± 0.10 (−3.9%) | 10.85 ± 0.09 (−4.0%) |
| Co | 6.62 | 6.48 ± 0.11 (−2.0%) | 6.42 ± 0.10 (−3.0%) | 6.26 ± 0.11 (−5.4%) | 6.22 ± 0.07 (−6.0%) | 6.03 ± 0.04 (−8.8%) |
| Sb | 7.47 | 7.92 ± 0.64 (+6.0%) | 6.87 ± 0.22 (−8.0%) | 7.40 ± 0.38 (−0.9%) | 7.15 ± 0.13 (−4.3%) | 6.94 ± 0.35 (−7.1%) |
| Yb | 4.03 | 4.08 ± 0.08 (+1.4%) | 4.02 ± 0.08 (−0.1%) | 3.93 ± 0.09 (−2.4%) | 3.97 ± 0.11 (−1.4%) | 3.90 ± 0.09 (−3.2%) |
| Au | 3.17 | 3.18 ± 0.10 (+0.3%) | 3.19 ± 0.10 (+0.5%) | 2.84 ± 0.15 (−10.4%) | 2.86 ± 0.12 (−9.7%) | 2.78 ± 0.04 (−12.2%) |

In the heating the potential warned, for 15% of the configurations, that its answers are less reliable.

In the runs beside the melt the potential warned, for 6% of the configurations, that its answers are less reliable.

In the runs at fixed temperatures the potential warned, for 11% of the configurations, that its answers are less reliable.

